# Simulated properties of YMnCNO3, polymorph S1

The nominal charges in YMnCNO3 are Y +3, Mn +2, C +4, N -3 and O -2. A structure search gave the polymorphs and their orderings their names. “The learned potential” is the interatomic potential of that search. Our DFT code, like VASP, is a plane-wave DFT code. r²SCAN+EpsX is a hybrid whose share of exact exchange is set by the crystal's calculated ε∞. These logs supplement a report on the compound, whose other calculations supply the inputs that aren't derived here.

S1, an ordered state, as relaxed in r²SCAN+rVV10 with no U, in fractional coordinates:
P-1; a 3.614, b 8.838, c 11.285, α 96.2, β 98.8, γ 101.0
Y 2i 0.654 0.322 0.476
Y 2i 0.372 0.180 0.035
Mn 2i 0.994 0.934 0.737
Mn 2i 0.897 0.579 0.754
C 2i 0.558 0.222 0.756
C 1b 0.000 0.000 0.500
C 1c 0.000 0.500 0.000
N 2i 0.062 0.123 0.459
N 2i 0.011 0.610 0.942
O 2i 0.690 0.325 0.691
O 2i 0.495 0.263 0.252
O 2i 0.179 0.435 0.424
O 2i 0.566 0.077 0.723
O 2i 0.411 0.261 0.847
O 2i 0.831 0.058 0.084
Y has 7 N/O at 2.17–2.57 Å; Mn has 4 or 5 N/O at 1.97–2.26 Å; C has 2 or 3 N/O at 1.22–1.30 Å.
By those neighbours, the Y polyhedra share corners and edges with one another and form sheets; the Mn polyhedra share corners with one another and form chains; no two C share an anion. All the bonds between cations and anions together form a three-dimensional network.

A calculation below may use another cell or other axes, or relax the structure again.

## Magnetism of YMnCNO3, polymorph S1

These runs look for the magnetic ground state. They fix a Hubbard U, try several fillings of the open shells, and go on to compare spin orders where there are any to compare.

Starting structure, polymorph S1, as r²SCAN+rVV10 relaxed it
atoms  volume (Å³ an atom)
28     12.363

Our DFT code, linear response in r²SCAN+U, polymorph S1, in a first state, with U in = Mn 4.0 eV, cell repeated 2×1×1
Crystal: 56 atoms, lattice volume = 692.353 Å³
Mn (atom 20 and its equivalents): n₀ = 5.1879, χ₀ = -0.0473 eV⁻¹, χ = -0.0405 eV⁻¹, U = 3.589 eV
Mn (atom 21 and its equivalents): n₀ = 5.1964, χ₀ = -0.0536 eV⁻¹, χ = -0.0443 eV⁻¹, U = 3.884 eV

Our DFT code, linear response in r²SCAN+U, polymorph S1, in the lowest state of the search below, with U in = Mn 3.74 eV, cell repeated 2×1×1
Crystal: 56 atoms, lattice volume = 692.353 Å³
Mn (atom 20 and its equivalents): n₀ = 5.1915, χ₀ = -0.0489 eV⁻¹, χ = -0.0415 eV⁻¹, U = 3.629 eV
Mn (atom 21 and its equivalents): n₀ = 5.2001, χ₀ = -0.0554 eV⁻¹, χ = -0.0455 eV⁻¹, U = 3.921 eV

U by element, polymorph S1. The U used comes from the state before the last search, as the mean over that element's sites, and the last column is how far it moves when recalculated in that search's lowest state
element  U used (eV)  from             change (eV)
Mn       3.74         linear response  0.03

Occupation-matrix control in r²SCAN+U, polymorph S1, Mn with 5 electrons: 5 of 5 starts converged (the shell has 1 high-spin filling), and the lowest 5 are listed
start                        above lowest (eV an ion)  gap (eV)  moments (μB)
↑ z2 xz yz x2-y2 xy, ↓ none  0.0000                    3.31      O |m| 0.01 to 0.13 Mn |m| 4.02 to 4.09
↑ xz yz x2-y2 xy, ↓ yz       1.8750                    2.09      Mn |m| 2.48 to 2.51
↑ xz yz x2-y2 xy, ↓ xz       1.8786                    2.43      Mn |m| 2.48 to 2.50
↑ xz yz xy, ↓ xz xy          2.3422                    3.44      Mn |m| 0.82 to 0.84
↑ xz yz xy, ↓ xz yz          2.3587                    3.33      Mn |m| 0.83 to 0.84

Our DFT code, U-ramping in r²SCAN+U, polymorph S1 (some columns)
ramp step   1: up U = 0.0000 eV  F+E_penalty+E_count = -40449.41679496 eV  (n_scf = 24, accepted)
ramp step   2: up U = 0.2500 eV  F+E_penalty+E_count = -40449.23952904 eV  (n_scf = 11, accepted)
ramp step   3: up U = 0.5000 eV  F+E_penalty+E_count = -40449.06609100 eV  (n_scf = 11, accepted)
ramp step   4: up U = 1.0000 eV  F+E_penalty+E_count = -40448.73024226 eV  (n_scf = 12, accepted)
ramp step   5: up U = 1.5000 eV  F+E_penalty+E_count = -40448.40838357 eV  (n_scf = 12, accepted)
ramp step   6: up U = 2.2500 eV  F+E_penalty+E_count = -40447.95010459 eV  (n_scf = 12, accepted)
ramp step   7: up U = 3.0000 eV  F+E_penalty+E_count = -40447.51909975 eV  (n_scf = 12, accepted)
ramp step   8: up U = 3.7400 eV  F+E_penalty+E_count = -40447.11846047 eV  (n_scf = 12, accepted)

The routes to the ground state at that U, polymorph S1. Each is named for its start, which the run is free to leave. The fillings tried have the nominal charge's count of electrons, or one within an electron of it. Where none of them beat the state that the search began with, an element's lowest filling is that state's
route                          E (eV)        gap (eV)  moments (μB)
lowest of all                  -40447.19811  3.545     Mn -4.08,+4.01,-4.01,+4.08
each element's lowest filling  -40447.11846  3.305     O |m| 0.01 to 0.13 Mn +4.09,+4.02,+4.02,+4.09
Our code's search              -40447.19811  3.545     Mn -4.08,+4.01,-4.01,+4.08
U-ramping                      -40447.11846  3.304     O |m| 0.01 to 0.13 Mn +4.09,+4.02,+4.02,+4.09

The state that goes on, after relaxation of the cell and atoms in r²SCAN+U+D4, polymorph S1
state      atoms  volume (Å³ an atom)  space group  E (eV)        gap (eV)  moments (μB)
filling 1  28     12.51                P-1          -40449.54904  3.341     O |m| 0.01 to 0.12 Mn +4.14,+4.09,+4.09,+4.14

The primitive cell to which the supercells and wavevectors below refer, and its spins, polymorph S1
a =   3.5981   0.0043  -0.0022  (Å; length 3.598)
b =  -1.7159   8.7050   0.0102  (Å; length 8.873)
c =  -1.6643  -1.5491  11.1803  (Å; length 11.409)
element  fractional position   moment (μB)
Mn       0.0150 0.9295 0.7363  +4.14
Mn       0.8978 0.5779 0.7543  +4.09
Mn       0.1024 0.4222 0.2450  +4.09
Mn       0.9854 0.0707 0.2631  +4.14

Collinear spin orders in r²SCAN+U, polymorph S1: the lowest 14 of 36, each against parallel spins in its own supercell (rows of the matrix on the primitive cell)
supercell    spins     above parallel (meV a primitive cell)  gap (eV)
100/010/001  udud      -68.789                                3.67
100/011/002  udduduud  -67.531                                3.64
100/010/002  ududdudu  -65.847                                3.48
100/010/002  udduduud  -65.624                                3.69
100/010/001  uddu      -62.720                                3.48
100/011/002  ududdudu  -61.648                                3.54
200/010/001  udduduud  -60.046                                3.52
101/011/002  ududdudu  -59.864                                3.51
101/010/002  udduduud  -57.363                                3.45
110/020/001  ududdudu  -56.804                                3.46
101/010/002  ududdudu  -56.716                                3.48
110/020/001  udduduud  -56.600                                3.50
200/010/001  ududdudu  -54.025                                3.45
101/011/002  udduduud  -53.539                                3.46

The order that is called the lowest from here on, polymorph S1
udud in 100/010/001

Heisenberg fit, E = −Σ J s·s′ over pairs of unit spins within 7.0 Å, polymorph S1: 36 orders, rms energy 49.027 meV, rms miss of an order that is left out 0.359 meV
pair   distance (Å)  pairs a cell  J (meV)  error (meV)
Mn–Mn  3.10–3.10     2             -8.895   0.030
Mn–Mn  3.60–3.60     4             -2.154   0.013
Mn–Mn  4.63–4.64     2             -3.177   0.054
Mn–Mn  4.86–4.86     2             -3.200   0.054
Mn–Mn  5.66–5.66     1             -1.624   0.054
Mn–Mn  5.83–5.83     2             -0.201   0.030
Mn–Mn  5.88–5.88     1             -1.439   0.054
Mn–Mn  5.98–5.98     3             -0.096   0.025
Mn–Mn  6.02–6.03     2             -0.019   0.036
Mn–Mn  6.36–6.36     1             -0.088   0.054
Mn–Mn  6.46–6.46     1             -0.052   0.097
Mn–Mn  6.79–6.80     3             -0.026   0.026
Mn–Mn  6.82–6.82     2             -0.006   0.029
Mn–Mn  6.90–6.90     2             -0.020   0.028
Mn–Mn  6.94–6.94     1             -0.010   0.094
Mn–Mn  6.99–6.99     1             -0.035   0.056

Our DFT code, HSE06, polymorph S1, the lowest order, run in supercell 100/011/002
Crystal: 56 atoms, lattice volume = 700.562 Å³
Magnetization: 0.0000 μB (212.0000 up, 212.0000 down)
Absolute magnetization: 39.2322 μB (∫|ρ↑−ρ↓|, with the PAW one-centre terms)
E sigma→0 (E₀):  -80734.358117 eV

Our DFT code, HSE06, polymorph S1, a rival (udduduud in 100/011/002), run in supercell 100/011/002
Crystal: 56 atoms, lattice volume = 700.562 Å³
Magnetization: 0.0000 μB (212.0000 up, 212.0000 down)
Absolute magnetization: 39.3518 μB (∫|ρ↑−ρ↓|, with the PAW one-centre terms)
E sigma→0 (E₀):  -80734.352498 eV

That rival above the lowest order, polymorph S1. It is the closest among the orders that fit one supercell with the lowest, kept their moments before the hybrid and differ from it in the fitted pairs' alignments. The hybrid's difference is rounded to a hundredth of a meV
functional  meV a primitive cell
r²SCAN+U    1.259
HSE06       2.810

Classical Monte Carlo on the fitted couplings, without anisotropy, polymorph S1. The order parameter m is the root of the spins' share in their strongest wavevector, and the other columns are the largest cell's. χ is from the net moment's mean square with nothing subtracted, so in a cell with a net moment it grows with the cell
T (K)  m, 320 spins  m, 1344 spins  m, 3840 spins  C (k_B a spin)  χ (μB/T a spin)  net moment / saturation  wavevector
5.6    0.896         0.885          0.881          1.06            0.0185           0.002                    0 0 0
7.43   0.854         0.844          0.838          1.16            0.0215           0.003                    0 0 0
9.86   0.797         0.781          0.776          1.08            0.0216           0.004                    0 0 0
12.2   0.731         0.712          0.701          1.47            0.0218           0.004                    0 0 0
16.2   0.575         0.539          0.515          1.79            0.0212           0.004                    0 0 0
20     0.368         0.220          0.147          1.15            0.0227           0.005                    0 0 0
26.5   0.255         0.144          0.092          0.76            0.023            0.006                    0 0.125 0.167
35.2   0.230         0.127          0.080          0.45            0.0232           0.007                    0 0.125 0.167

Peaks in that Monte Carlo, polymorph S1
spins  peak of m's variance (K)  maximum of smoothed C (K)  its height (k_B a spin)
320    17.95                     17.4                       1.77
1344   18.17                     17.4                       1.59
3840   17.82                     17.4                       1.76
peak of m's variance for 8 sets of couplings drawn from the fit's errors, each cooled through half as many temperatures, 320 spins (K): 19.4, 19.38, 19.57, 18.41, 19.36, 18.81, 17.37, 19.55
their standard deviation (K): 0.77
m at the lowest temperature (1.68 K), from the smallest cell to the largest: 0.969, 0.967, 0.966
the largest cell's strongest wavevector at the 37 temperatures below the peak: 0 0 0 at 37
its highest m there: 0.966

The lowest order after its own relaxation in r²SCAN+U+D4, polymorph S1
state         atoms  volume (Å³ an atom)  space group  E (eV)       gap (eV)  moments (μB)
lowest order  28     12.494               P-1          -40449.6214  3.678     Mn +4.14,-4.07,+4.07,-4.14



Our DFT code, the lowest of the runs with spin–orbit coupling, polymorph S1. Fully relativistic potentials give this energy a zero of its own
Magnetization: |M| = 0.0000 μB,  M = (+0.0000, +0.0000, -0.0000) μB
E sigma→0 (E₀):  -40423.626016 eV
--- Hubbard shell moments (per corrected site; Tr N in electrons; μ in μ_B) ---
  shell 0 (Mn): Tr N=5.1883  μ_S=(+0.0024, -0.6428, +4.7004)  μ_L=(+0.0000, -0.0000, +0.0004)  μ=(+0.0024, -0.6428, +4.7009)
  shell 1 (Mn): Tr N=5.1979  μ_S=(-0.0024, +0.6389, -4.6719)  μ_L=(-0.0000, +0.0000, -0.0006)  μ=(-0.0024, +0.6389, -4.6725)
  shell 2 (Mn): Tr N=5.1979  μ_S=(+0.0024, -0.6389, +4.6719)  μ_L=(+0.0000, -0.0000, +0.0006)  μ=(+0.0024, -0.6389, +4.6725)
  shell 3 (Mn): Tr N=5.1883  μ_S=(-0.0024, +0.6428, -4.7004)  μ_L=(-0.0000, +0.0000, -0.0004)  μ=(-0.0024, +0.6428, -4.7009)

Our DFT code, high-frequency dielectric tensor by linear response in HSE06, polymorph S1, and the hybrid's share of exact exchange
  3.321    0.011   -0.081
  0.011    3.944   -0.298
 -0.081   -0.298    3.475
3 / trace = 3 / 10.740 = 0.279
Our DFT code warned that the k-mesh looks too coarse for this response.

On the structure relaxed in r2SCAN+EpsX+D4, polymorph S1 (28 atoms, P-1, 12.236 Å³ an atom). The gaps are between the points of a coarse k-mesh, and so are upper limits
method and order                E (eV)        gap (eV)  net moment (μB)  moments (μB)
r2SCAN+EpsX+D4, lowest order    -40440.40493  5.613     0.0              Mn +4.12,-4.05,+4.05,-4.12
r2SCAN+EpsX+D4, parallel spins  -40440.29474  5.344     20.0             O |m| 0.01 to 0.17 Mn +4.13,+4.06,+4.06,+4.13
HSE06+D4, lowest order          -40372.38268  4.128     0.0              Mn +4.06,-3.99,+3.99,-4.06

The lowest order's own cell after that relaxation, and its moments over 0.3 μB, polymorph S1
a =   3.5813   0.0047  -0.0032  (Å; length 3.581)
b =  -1.7069   8.6241   0.0055  (Å; length 8.791)
c =  -1.6601  -1.5416  11.0907  (Å; length 11.320)
element  fractional position   moment (μB)
Mn       0.0144 0.9271 0.7368  +4.12
Mn       0.8972 0.5799 0.7533  -4.05
Mn       0.1031 0.4202 0.2460  +4.05
Mn       0.9859 0.0730 0.2625  -4.12

### Limits

An order is the lowest only among the collinear ones that were tried, and on the one state of the open shells that they started from. Any temperature is for classical spins with fitted couplings. For an open f shell that isn't half filled, those leave out the shell's large anisotropy, and the temperature is no prediction.

## Charges and bonding of YMnCNO3 in polymorph S1

It is one ordered structure, in space group P-1.

Bader's analysis divides space at the surfaces across which the electron density has no gradient, so that each nucleus has a basin. The basins were found in the density of all electrons, rebuilt from the projector-augmented waves, with the weights of Yu and Trinkle in critic2. The smooth valence density was then added up in them, since a grid can't resolve the cusps at the nuclei.

The cell has 28 atoms, and these vectors in Å, which fix the axes x, y and z and all fractional coordinates: a₁ = (3.6143, 0.0114, -0.0096); a₂ = (-1.7066, 8.6719, -0.0083); a₃ = (-1.6980, -1.5752, 11.0446). The density is that of r²SCAN+rVV10 in VASP at 600 eV, on a 5×2×2 mesh of k-points, and is tabulated on a grid of 64×150×192 points. A Hubbard U − J of 1.8 eV on the d shell of Mn is added, as calculated in VASP for this composition, chosen within the range tried to match HSE06's moment, and the structure is kept as it was relaxed, without a U and with the relaxation's own spins. The spins are in the lowest collinear order that was found for a cell of 28 atoms, with opposed sublattices.

```
       N       E                     dE             d eps       ncg     rms          rms(c)
DAV:   1     0.501047785489E+04    0.50105E+04   -0.10242E+05  7424   0.230E+03
DAV:   2     0.722321615384E+03   -0.42882E+04   -0.41399E+04  8720   0.113E+03
DAV:   3    -0.211379302785E+03   -0.93370E+03   -0.86432E+03 11520   0.581E+02
DAV:   4    -0.405106667255E+03   -0.19373E+03   -0.18225E+03 12600   0.319E+02
DAV:   5    -0.441794050324E+03   -0.36687E+02   -0.35689E+02 12640   0.158E+02
DAV:   6    -0.449616026014E+03   -0.78220E+01   -0.75904E+01 12664   0.562E+01    0.838E+01
DAV:   7    -0.350975869357E+03    0.98640E+02   -0.99242E+01 11128   0.104E+02    0.611E+01
DAV:   8    -0.344477884291E+03    0.64980E+01   -0.56780E+01 12280   0.569E+01    0.537E+01
DAV:   9    -0.344993017558E+03   -0.51513E+00   -0.17606E+01 12184   0.308E+01    0.400E+01
DAV:  10    -0.344947087388E+03    0.45930E-01   -0.44631E+00 11424   0.425E+01    0.117E+01
DAV:  11    -0.345142716998E+03   -0.19563E+00   -0.17173E+00 12112   0.922E+00    0.270E+00
DAV:  12    -0.345073149851E+03    0.69567E-01   -0.74977E-01 11928   0.143E+01    0.169E+00
DAV:  13    -0.345073125357E+03    0.24494E-04   -0.16016E-01 11680   0.369E+00    0.973E-01
DAV:  14    -0.345075979077E+03   -0.28537E-02   -0.58871E-02 11824   0.309E+00    0.844E-01
DAV:  15    -0.345075014567E+03    0.96451E-03   -0.14868E-02 12184   0.103E+00    0.473E-01
DAV:  16    -0.345075059214E+03   -0.44648E-04   -0.12149E-02 11992   0.143E+00    0.198E-01
DAV:  17    -0.345075152490E+03   -0.93276E-04   -0.25866E-03 12016   0.394E-01    0.144E-01
DAV:  18    -0.345075106534E+03    0.45957E-04   -0.74052E-04 11272   0.184E-01    0.118E-01
DAV:  19    -0.345075105202E+03    0.13321E-05   -0.61163E-04 10496   0.186E-01    0.697E-02
DAV:  20    -0.345075106690E+03   -0.14885E-05   -0.37260E-05  6112   0.102E-01
   1 F= -.34507511E+03 E0= -.34507511E+03  d E =-.176465E-59  mag=    -0.0000
```

This is critic2's table, with the atoms in order of atomic number. Volumes are in bohr³, each of 0.14818 Å³. The last column has the valence electrons in each basin, and the columns cp, ncp and mult, which label the sites, aren't used. Nor are Pop and Lap, the sums of the whole density and its Laplacian, which the cusps spoil.

```
* Integrated atomic properties
# Integrable properties 1 to 4
# Id   cp   ncp   Name  Z   mult     Volume            Pop             Lap          electrons
  1    1    1      C    6   --   2.14999396E+01  3.65968263E+00  6.35072138E-02  1.65935017E+00
  2    2    2      C    6   --   4.05100285E+01  4.27463739E+00  1.57164309E-01  2.21797052E+00
  3    3    1      C    6   --   2.14999439E+01  3.65967977E+00  6.35080774E-02  1.65934870E+00
  4    4    3      C    6   --   4.09770166E+01  4.25269740E+00  1.33216916E-01  2.19619916E+00
  5    5    4      N    7   --   1.05626875E+02  8.65535102E+00  1.94824968E-01  6.65742703E+00
  6    6    4      N    7   --   1.05626848E+02  8.65534756E+00  1.94827633E-01  6.65742500E+00
  7    7    5      N    7   --   1.07174956E+02  8.65127410E+00 -3.23705668E-01  6.65770176E+00
  8    8    5      N    7   --   1.07174913E+02  8.65127292E+00 -3.23706308E-01  6.65770213E+00
  9    9    6      O    8   --   1.02927388E+02  9.32181859E+00 -1.13291134E-01  7.33388206E+00
  10   10   7      O    8   --   9.69409177E+01  9.43669181E+00 -5.82480915E-01  7.46253002E+00
  11   11   8      O    8   --   8.56975276E+01  9.37747662E+00 -2.22073500E-01  7.39672903E+00
  12   12   9      O    8   --   9.29414185E+01  9.32552263E+00  1.19730349E-01  7.33626190E+00
  13   13   8      O    8   --   8.56975952E+01  9.37747590E+00 -2.22071012E-01  7.39672895E+00
  14   14   10     O    8   --   1.02586115E+02  9.30231716E+00  5.34913782E-01  7.31799041E+00
  15   15   10     O    8   --   1.02586133E+02  9.30231716E+00  5.34897019E-01  7.31799459E+00
  16   16   7      O    8   --   9.69410825E+01  9.43669486E+00 -5.82465774E-01  7.46253518E+00
  17   17   11     O    8   --   9.03487415E+01  9.41011574E+00 -1.26463758E-01  7.41273371E+00
  18   18   6      O    8   --   1.02927457E+02  9.32181700E+00 -1.13305374E-01  7.33388515E+00
  19   19   11     O    8   --   9.03487446E+01  9.41011712E+00 -1.26462706E-01  7.41273420E+00
  20   20   9      O    8   --   9.29415491E+01  9.32552109E+00  1.19729817E-01  7.33626521E+00
  21   21   12     Mn   25  --   7.00439450E+01  2.28077799E+01 -1.41125526E-01  1.34869367E+01
  22   22   13     Mn   25  --   8.02095624E+01  2.30797399E+01  5.07187515E-01  1.35258569E+01
  23   23   13     Mn   25  --   8.02098875E+01  2.30797339E+01  5.07212370E-01  1.35258595E+01
  24   24   12     Mn   25  --   7.00438163E+01  2.28077888E+01 -1.41142311E-01  1.34869388E+01
  25   25   14     Y    39  --   8.56137230E+01  3.54718221E+01  1.63369791E-01  8.77401761E+00
  26   26   15     Y    39  --   8.57018300E+01  3.72726308E+01 -2.19599012E-01  8.77148886E+00
  27   27   15     Y    39  --   8.57018405E+01  3.72726308E+01 -2.19581909E-01  8.77149046E+00
  28   28   14     Y    39  --   8.56135332E+01  3.54718193E+01  1.63385145E-01  8.77401643E+00
------------------------------------------------------------------------------------------------
  Sum                            2.33611333E+03  4.00071774E+02 -2.42555975E-12  2.12000000E+02
```

critic2 took 6.1 s, reading the grids included, with 16 threads (AMD EPYC).

The basins hold 212.000 of the cell's 212 valence electrons, and fill 346.18 of its 346.18 Å³. An atom's charge is the valence count that the calculation gives it, less the electrons N in its basin. Its radius is that of a sphere of the basin's volume.

The moments are sums of VASP's spin density in soft-edged spheres round the atoms, as large as can be without overlapping (radii Mn 0.90 Å). They miss the spin between the spheres, so they can lie below VASP's projected moments.

| Site | Atoms | Fractional position | Valence | N | Charge (e) | Volume (Å³) | Radius (Å) | Moment in a sphere (μB) |
| --- | --- | --- | --- | --- | --- | --- | --- | --- |
| Y1 | 2 | 0.654 0.322 0.476 | 11 | 8.774 | +2.226 | 12.69 | 1.45 | 0.00, 0.00 |
| Y2 | 2 | 0.372 0.180 0.035 | 11 | 8.771 | +2.229 | 12.70 | 1.45 | 0.00, 0.00 |
| Mn1 | 2 | 0.994 0.934 0.737 | 15 | 13.487 | +1.513 | 10.38 | 1.35 | +4.02, -4.02 |
| Mn2 | 2 | 0.897 0.579 0.754 | 15 | 13.526 | +1.474 | 11.89 | 1.42 | -3.98, +3.98 |
| C1 | 2 | 0.558 0.222 0.756 | 4 | 1.659 | +2.341 | 3.19 | 0.91 | 0.00, 0.00 |
| C2 | 1 | 0.000 0.000 0.500 | 4 | 2.218 | +1.782 | 6.00 | 1.13 | 0.00 |
| C3 | 1 | 0.000 0.500 0.000 | 4 | 2.196 | +1.804 | 6.07 | 1.13 | 0.00 |
| N1 | 2 | 0.062 0.123 0.459 | 5 | 6.657 | -1.657 | 15.65 | 1.55 | +0.01, -0.01 |
| N2 | 2 | 0.011 0.610 0.942 | 5 | 6.658 | -1.658 | 15.88 | 1.56 | +0.01, -0.01 |
| O1 | 2 | 0.690 0.325 0.691 | 6 | 7.334 | -1.334 | 15.25 | 1.54 | -0.02, +0.02 |
| O2 | 2 | 0.495 0.263 0.252 | 6 | 7.463 | -1.463 | 14.37 | 1.51 | +0.03, -0.03 |
| O3 | 2 | 0.179 0.435 0.424 | 6 | 7.397 | -1.397 | 12.70 | 1.45 | +0.02, -0.02 |
| O4 | 2 | 0.566 0.077 0.723 | 6 | 7.336 | -1.336 | 13.77 | 1.49 | +0.03, -0.03 |
| O5 | 2 | 0.411 0.261 0.847 | 6 | 7.318 | -1.318 | 15.20 | 1.54 | 0.00, 0.00 |
| O6 | 2 | 0.831 0.058 0.084 | 6 | 7.413 | -1.413 | 13.39 | 1.47 | -0.02, +0.02 |

For an error bar the charges were found again in r²SCAN+U with lighter settings: 500 eV, a 3×1×1 mesh, a grid of 50×128×160 points and no rVV10.

```
* Integrated atomic properties
# Integrable properties 1 to 4
# Id   cp   ncp   Name  Z   mult     Volume            Pop             Lap          electrons
  1    1    1      C    6   --   2.16263344E+01  3.67287679E+00 -2.08870565E-02  1.66870180E+00
  2    2    2      C    6   --   4.08130222E+01  4.34991840E+00 -5.02366216E-02  2.23030249E+00
  3    3    1      C    6   --   2.16263344E+01  3.67287679E+00 -2.08870565E-02  1.66870180E+00
  4    4    3      C    6   --   4.14307008E+01  4.33049384E+00 -8.65633030E-02  2.21099714E+00
  5    5    4      N    7   --   1.05476318E+02  8.63905876E+00 -2.69504058E-01  6.65192175E+00
  6    6    4      N    7   --   1.05476318E+02  8.63905876E+00 -2.69504058E-01  6.65192175E+00
  7    7    5      N    7   --   1.06899249E+02  8.63884414E+00  5.43103901E-01  6.64990368E+00
  8    8    5      N    7   --   1.06899249E+02  8.63884414E+00  5.43103901E-01  6.64990368E+00
  9    9    6      O    8   --   1.03064181E+02  9.27133043E+00  3.66658634E-01  7.33399152E+00
  10   10   7      O    8   --   9.66409495E+01  9.43960190E+00 -4.18758672E-01  7.46398768E+00
  11   11   8      O    8   --   8.56506217E+01  9.42601729E+00  6.35483838E-01  7.39620943E+00
  12   12   9      O    8   --   9.30013385E+01  9.32079547E+00 -1.53303267E-01  7.33621894E+00
  13   13   8      O    8   --   8.56506217E+01  9.42601729E+00  6.35483838E-01  7.39620943E+00
  14   14   10     O    8   --   1.02626575E+02  9.25193395E+00  3.30967390E-01  7.31491260E+00
  15   15   10     O    8   --   1.02626575E+02  9.25193395E+00  3.30967390E-01  7.31491260E+00
  16   16   7      O    8   --   9.66409495E+01  9.43960190E+00 -4.18758672E-01  7.46398768E+00
  17   17   11     O    8   --   9.03262556E+01  9.34991035E+00  2.04626966E-01  7.41283711E+00
  18   18   6      O    8   --   1.03064181E+02  9.27133043E+00  3.66658634E-01  7.33399152E+00
  19   19   11     O    8   --   9.03262556E+01  9.34991035E+00  2.04626966E-01  7.41283711E+00
  20   20   9      O    8   --   9.30013385E+01  9.32079547E+00 -1.53303267E-01  7.33621894E+00
  21   21   12     Mn   25  --   6.99746878E+01  2.28352852E+01  1.75004680E-01  1.34851294E+01
  22   22   13     Mn   25  --   8.01882347E+01  2.37861401E+01 -4.93971072E-01  1.35231519E+01
  23   23   13     Mn   25  --   8.01882347E+01  2.37861401E+01 -4.93971072E-01  1.35231519E+01
  24   24   12     Mn   25  --   6.99746878E+01  2.28352852E+01  1.75004680E-01  1.34851294E+01
  25   25   14     Y    39  --   8.56477788E+01  3.55720843E+01 -6.09119804E-01  8.77212036E+00
  26   26   15     Y    39  --   8.58122794E+01  3.51986184E+01 -2.21901518E-01  8.77026535E+00
  27   27   15     Y    39  --   8.58122794E+01  3.51986184E+01 -2.21901518E-01  8.77026535E+00
  28   28   14     Y    39  --   8.56477788E+01  3.55720843E+01 -6.09119804E-01  8.77212036E+00
------------------------------------------------------------------------------------------------
  Sum                            2.33611333E+03  3.97485406E+02  2.32747155E-12  2.12000003E+02
```

critic2 took 3.0 s, reading the grids included, with 16 threads (AMD EPYC).

Then they were found with those settings in the hybrid HSE06, with no U.

```
       N       E                     dE             d eps       ncg     rms          rms(c)
DAV:   1    -0.308639723281E+03   -0.30864E+03   -0.29100E+00  1616   0.126E+01    0.366E+00
DAV:   2    -0.308681200366E+03   -0.41477E-01   -0.28411E-01  2080   0.450E+00    0.273E+00
DAV:   3    -0.308679820930E+03    0.13794E-02   -0.28697E-02  2000   0.153E+00    0.208E+00
DAV:   4    -0.308677553705E+03    0.22672E-02   -0.28385E-03  1184   0.726E-01    0.155E+00
DAV:   5    -0.308676501037E+03    0.10527E-02   -0.35466E-03  1280   0.518E-01    0.112E+00
DAV:   6    -0.308676049217E+03    0.45182E-03   -0.17876E-03  1072   0.497E-01    0.842E-01
DAV:   7    -0.308675882174E+03    0.16704E-03   -0.12659E-03  1008   0.339E-01    0.637E-01
DAV:   8    -0.308675817640E+03    0.64534E-04   -0.57444E-04   928   0.412E-01    0.481E-01
DAV:   9    -0.308675859070E+03   -0.41430E-04   -0.10900E-03   936   0.318E-01    0.365E-01
DAV:  10    -0.308675896864E+03   -0.37794E-04   -0.47429E-04   848   0.364E-01    0.280E-01
DAV:  11    -0.308675933918E+03   -0.37053E-04   -0.43301E-04   832   0.291E-01    0.218E-01
DAV:  12    -0.308675974035E+03   -0.40117E-04   -0.38682E-04   832   0.324E-01    0.172E-01
DAV:  13    -0.308676010407E+03   -0.36373E-04   -0.34060E-04   824   0.266E-01    0.139E-01
DAV:  14    -0.308676044066E+03   -0.33659E-04   -0.29858E-04   808   0.283E-01
   1 F= -.30867604E+03 E0= -.30867604E+03  d E =-.148319E-15  mag=     0.0000
```

```
* Integrated atomic properties
# Integrable properties 1 to 4
# Id   cp   ncp   Name  Z   mult     Volume            Pop             Lap          electrons
  1    1    1      C    6   --   2.11050281E+01  3.65866838E+00 -1.99637072E-02  1.65447602E+00
  2    2    2      C    6   --   4.02165495E+01  4.33977383E+00 -7.25078232E-02  2.22013655E+00
  3    3    1      C    6   --   2.11050526E+01  3.65867060E+00 -1.99649928E-02  1.65447855E+00
  4    4    3      C    6   --   4.08391326E+01  4.32074988E+00 -1.14318181E-01  2.20116736E+00
  5    5    4      N    7   --   1.05832642E+02  8.64234881E+00 -2.37508841E-01  6.65528392E+00
  6    6    4      N    7   --   1.05832545E+02  8.64234721E+00 -2.37504853E-01  6.65528164E+00
  7    7    5      N    7   --   1.07248622E+02  8.64233302E+00  5.48201481E-01  6.65335043E+00
  8    8    5      N    7   --   1.07248574E+02  8.64233715E+00  5.48191351E-01  6.65335519E+00
  9    9    6      O    8   --   1.03371360E+02  9.27998822E+00  3.14695270E-01  7.34251571E+00
  10   10   7      O    8   --   9.67897453E+01  9.45087582E+00 -3.87075297E-01  7.47552772E+00
  11   11   8      O    8   --   8.58163696E+01  9.44289633E+00  6.41593685E-01  7.41323535E+00
  12   12   9      O    8   --   9.31619199E+01  9.32839729E+00 -1.53614367E-01  7.34354694E+00
  13   13   8      O    8   --   8.58163532E+01  9.44289791E+00  6.41596308E-01  7.41323244E+00
  14   14   10     O    8   --   1.02984941E+02  9.26181864E+00  3.09020590E-01  7.32464156E+00
  15   15   10     O    8   --   1.02984959E+02  9.26181783E+00  3.09016515E-01  7.32464035E+00
  16   16   7      O    8   --   9.67896643E+01  9.45087341E+00 -3.87113180E-01  7.47552499E+00
  17   17   11     O    8   --   9.05141319E+01  9.36624047E+00  2.05239918E-01  7.42915548E+00
  18   18   6      O    8   --   1.03371417E+02  9.27998932E+00  3.14702105E-01  7.34251842E+00
  19   19   11     O    8   --   9.05140542E+01  9.36623688E+00  2.05242655E-01  7.42915286E+00
  20   20   9      O    8   --   9.31620065E+01  9.32839724E+00 -1.53610833E-01  7.34354793E+00
  21   21   12     Mn   25  --   7.00475065E+01  2.28346317E+01  1.63610748E-01  1.34844300E+01
  22   22   13     Mn   25  --   8.01179503E+01  2.37847015E+01 -5.00063750E-01  1.35216434E+01
  23   23   13     Mn   25  --   8.01179118E+01  2.37846961E+01 -5.00067621E-01  1.35216411E+01
  24   24   12     Mn   25  --   7.00473007E+01  2.28346266E+01  1.63586944E-01  1.34844246E+01
  25   25   14     Y    39  --   8.51889664E+01  3.55468035E+01 -5.68242997E-01  8.74696055E+00
  26   26   15     Y    39  --   8.53498404E+01  3.51728980E+01 -2.22445000E-01  8.74458738E+00
  27   27   15     Y    39  --   8.53498390E+01  3.51728956E+01 -2.22443783E-01  8.74458765E+00
  28   28   14     Y    39  --   8.51889448E+01  3.55467677E+01 -5.68252344E-01  8.74695854E+00
------------------------------------------------------------------------------------------------
  Sum                            2.33611333E+03  3.97485679E+02 -1.60871316E-12  2.12000003E+02
```

The error bar is the root of the sum of the squares of the two changes in each element's mean. It covers the settings and the choice between these two functionals, and not the choice of how to divide space.

| Element | First run (e) | Lighter settings (e) | HSE06 (e) | ± |
| --- | --- | --- | --- | --- |
| Y | +2.227 | +2.229 | +2.254 | 0.025 |
| Mn | +1.494 | +1.496 | +1.497 | 0.003 |
| C | +2.067 | +2.055 | +2.067 | 0.017 |
| N | -1.658 | -1.651 | -1.654 | 0.007 |
| O | -1.377 | -1.376 | -1.388 | 0.012 |

Hirshfeld's rule divides space otherwise. It shares the density at each point among the atoms in proportion to their free, neutral densities, and usually gives smaller charges. Here it was applied to the smooth valence density of the first run.

```
* Integrated atomic properties
# Integrable properties 1 to 4
# Id   cp   ncp   Name  Z   mult     Volume            Pop             Lap          electrons
  1    1    1      C    6   --   6.27760651E+01  5.73531593E+00  3.42043285E+00  3.74962135E+00
  2    2    2      C    6   --   7.04513288E+01  5.88299573E+00  1.02212760E+00  3.83673267E+00
  3    3    1      C    6   --   6.27760651E+01  5.73531259E+00  3.42043405E+00  3.74962149E+00
  4    4    3      C    6   --   7.36430991E+01  5.87370716E+00  1.07257554E+00  3.82724123E+00
  5    5    4      N    7   --   6.03001108E+01  7.24537639E+00 -1.80329064E+00  5.24538597E+00
  6    6    4      N    7   --   6.03001108E+01  7.24537406E+00 -1.80328959E+00  5.24538384E+00
  7    7    5      N    7   --   6.07388124E+01  7.23702332E+00 -1.77131653E+00  5.24206218E+00
  8    8    5      N    7   --   6.07388124E+01  7.23702234E+00 -1.77131512E+00  5.24206223E+00
  9    9    6      O    8   --   5.91310674E+01  8.20776258E+00 -2.52809427E+00  6.21644992E+00
  10   10   7      O    8   --   5.35156383E+01  8.32444564E+00 -2.82373839E+00  6.35299632E+00
  11   11   8      O    8   --   4.94175348E+01  8.37282240E+00 -2.75531873E+00  6.39288549E+00
  12   12   9      O    8   --   5.53413577E+01  8.19480748E+00 -2.56355784E+00  6.20304371E+00
  13   13   8      O    8   --   4.94175348E+01  8.37282048E+00 -2.75531826E+00  6.39288467E+00
  14   14   10     O    8   --   6.26176301E+01  8.22966916E+00 -2.37277260E+00  6.24071644E+00
  15   15   10     O    8   --   6.26176301E+01  8.22966942E+00 -2.37277330E+00  6.24071893E+00
  16   16   7      O    8   --   5.35156383E+01  8.32444776E+00 -2.82373675E+00  6.35299938E+00
  17   17   11     O    8   --   5.14192993E+01  8.38911642E+00 -2.77075609E+00  6.39283984E+00
  18   18   6      O    8   --   5.91310674E+01  8.20776035E+00 -2.52809424E+00  6.21645006E+00
  19   19   11     O    8   --   5.14192993E+01  8.38911868E+00 -2.77075515E+00  6.39284075E+00
  20   20   9      O    8   --   5.53413577E+01  8.19480426E+00 -2.56355874E+00  6.20304395E+00
  21   21   12     Mn   25  --   1.18630668E+02  2.39443721E+01  2.70455549E+00  1.46138856E+01
  22   22   13     Mn   25  --   1.29936787E+02  2.41714747E+01  2.40013668E+00  1.46075093E+01
  23   23   13     Mn   25  --   1.29936787E+02  2.41714654E+01  2.40013473E+00  1.46075094E+01
  24   24   12     Mn   25  --   1.18630668E+02  2.39443835E+01  2.70455688E+00  1.46138900E+01
  25   25   14     Y    39  --   1.67210561E+02  3.71473396E+01  4.88891589E+00  1.04518699E+01
  26   26   15     Y    39  --   1.64973919E+02  3.89580146E+01  4.92744820E+00  1.04587409E+01
  27   27   15     Y    39  --   1.64973919E+02  3.89580134E+01  4.92744739E+00  1.04587420E+01
  28   28   14     Y    39  --   1.67210561E+02  3.71473387E+01  4.88892093E+00  1.04518726E+01
------------------------------------------------------------------------------------------------
  Sum                            2.33611333E+03  4.00071774E+02 -6.20437035E-11  2.12000000E+02
```

critic2 took 16.2 s, reading the grids included, with 16 threads (AMD EPYC).

| Element | Valence | Mean N | Hirshfeld charge (e) | Bader charge (e) |
| --- | --- | --- | --- | --- |
| Y | 11 | 10.455 | +0.545 | +2.227 |
| Mn | 15 | 14.611 | +0.389 | +1.494 |
| C | 4 | 3.791 | +0.209 | +2.067 |
| N | 5 | 5.244 | -0.244 | -1.658 |
| O | 6 | 6.300 | -0.300 | -1.377 |

The nominal charges are oxidation states that were assumed with the composition, and not calculated, so they need not be this structure's. Against them the mean Bader charges are Y +2.23 for +3 (74%), Mn +1.49 for +2 (75%), C +2.07 for +4 (52%), N -1.66 for -3 (55%) and O -1.38 for -2 (69%).

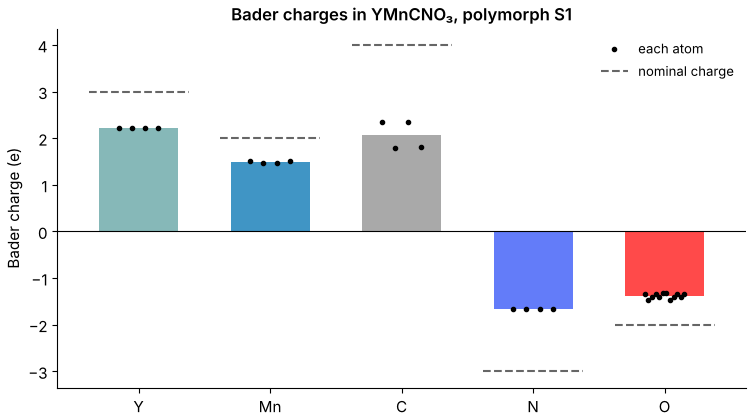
The Bader charge of each atom (dots) and each element's mean (bars), with the assumed nominal charges (dashed).

Neighbours are pairs with no third atom in the sphere that they span, and within 1.2 times either atom's nearest distance, with each distance scaled by the two covalent radii. A contact with under a fifth of the density of the densest one between the same elements is left out, as is one whose line dips twice. Along each pair's straight line the density of all electrons was interpolated, and its least value found. That lies close to the bond critical point of an unbent bond. It is low where closed shells touch, and higher where electrons are shared. Its place divides the distance into two radii.

| Pair | Distance (Å) | In the cell | Least density (e/Å³) | First radius (Å) | Second radius (Å) |
| --- | --- | --- | --- | --- | --- |
| C2–N1 | 1.223 | 2 | 2.904 | 0.43 | 0.79 |
| C3–N2 | 1.224 | 2 | 2.891 | 0.43 | 0.80 |
| C1–O5 | 1.271 | 2 | 2.505 | 0.42 | 0.85 |
| C1–O1 | 1.293 | 2 | 2.394 | 0.43 | 0.87 |
| C1–O4 | 1.300 | 2 | 2.361 | 0.43 | 0.87 |
| Mn2–N2 | 2.077 | 2 | 0.522 | 1.02 | 1.06 |
| Mn1–N1 | 2.189 | 2 | 0.409 | 1.07 | 1.12 |
| Mn2–O3 | 1.975 | 2 | 0.617 | 0.99 | 0.99 |
| Mn1–O6 | 2.004 | 2 | 0.578 | 1.00 | 1.00 |
| Mn2–O2 | 2.170 | 2 | 0.404 | 1.06 | 1.11 |
| Mn1–O4 | 2.176 | 2 | 0.355 | 1.07 | 1.11 |
| Mn2–O1 | 2.225 | 2 | 0.331 | 1.09 | 1.13 |
| Mn1–O4 | 2.249 | 2 | 0.323 | 1.10 | 1.15 |
| Mn1–O2 | 2.262 | 2 | 0.333 | 1.11 | 1.15 |
| Y1–O3 | 2.165 | 2 | 0.548 | 1.13 | 1.04 |
| Y1–O3 | 2.180 | 2 | 0.529 | 1.13 | 1.05 |
| Y2–O6 | 2.184 | 2 | 0.524 | 1.14 | 1.05 |
| Y2–O6 | 2.227 | 2 | 0.477 | 1.16 | 1.07 |
| Y1–O3 | 2.244 | 2 | 0.458 | 1.17 | 1.08 |
| Y2–O6 | 2.299 | 2 | 0.401 | 1.20 | 1.10 |
| Y2–O5 | 2.331 | 2 | 0.342 | 1.21 | 1.12 |
| Y1–O1 | 2.405 | 2 | 0.287 | 1.25 | 1.15 |
| Y2–O2 | 2.422 | 2 | 0.308 | 1.24 | 1.19 |
| Y1–O2 | 2.482 | 2 | 0.265 | 1.27 | 1.22 |
| Y1–N1 | 2.463 | 2 | 0.290 | 1.26 | 1.21 |
| Y1–N1 | 2.510 | 2 | 0.262 | 1.28 | 1.23 |
| Y2–N2 | 2.529 | 2 | 0.252 | 1.29 | 1.24 |
| Y2–N2 | 2.575 | 2 | 0.228 | 1.31 | 1.26 |
| Mn1–Mn2 | 3.123 | 2 | 0.102 | 1.56 | 1.56 |

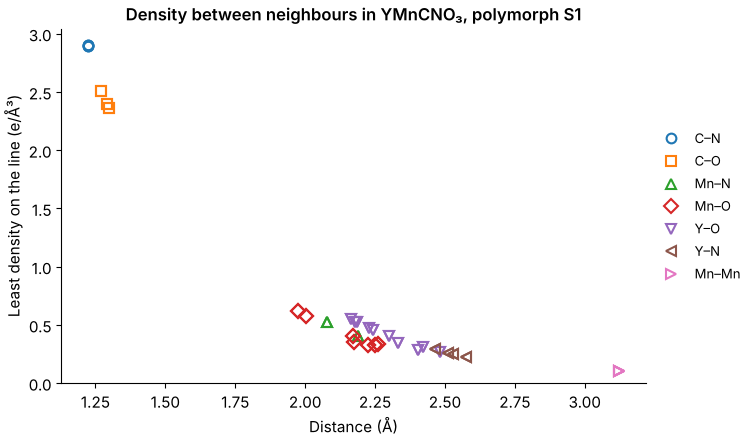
The least electron density on the straight line between each pair of neighbours, against their distance.

This is the density in e/Å³ along the densest contact of each pair of elements, against the share of the way from the first atom to the second.

| Share | C–N, 1.22 Å | C–O, 1.27 Å | Mn–N, 2.08 Å | Mn–O, 1.97 Å | Y–O, 2.17 Å | Y–N, 2.46 Å | Mn–Mn, 3.12 Å |
| --- | --- | --- | --- | --- | --- | --- | --- |
| 0.15 | 16.9 | 14.5 | 21.3 | 22.5 | 31.5 | 16.8 | 9.26 |
| 0.20 | 6.28 | 5.25 | 13.2 | 14.8 | 8.29 | 5.54 | 3.1 |
| 0.25 | 3.6 | 3.02 | 6.69 | 7.98 | 4.37 | 3.37 | 1.04 |
| 0.30 | 2.99 | 2.55 | 3.17 | 3.94 | 2.87 | 2.02 | 0.404 |
| 0.35 | 2.9 | 2.51 | 1.54 | 1.95 | 1.8 | 1.12 | 0.202 |
| 0.40 | 2.95 | 2.6 | 0.84 | 1.06 | 1.1 | 0.614 | 0.133 |
| 0.45 | 3.04 | 2.76 | 0.574 | 0.699 | 0.713 | 0.373 | 0.108 |
| 0.50 | 3.13 | 2.99 | 0.524 | 0.617 | 0.561 | 0.292 | 0.102 |
| 0.55 | 3.26 | 3.3 | 0.6 | 0.705 | 0.572 | 0.314 | 0.111 |
| 0.60 | 3.42 | 3.71 | 0.785 | 0.947 | 0.729 | 0.42 | 0.138 |
| 0.65 | 3.6 | 4.27 | 1.1 | 1.38 | 1.06 | 0.628 | 0.209 |
| 0.70 | 3.85 | 4.96 | 1.57 | 2.08 | 1.66 | 0.993 | 0.414 |
| 0.75 | 4.34 | 5.78 | 2.22 | 3.14 | 2.63 | 1.57 | 1.05 |
| 0.80 | 6.3 | 7.2 | 3.05 | 4.65 | 4.12 | 2.43 | 3.12 |
| 0.85 | 15.6 | 13.4 | 4.13 | 6.54 | 6.11 | 3.52 | 9.3 |

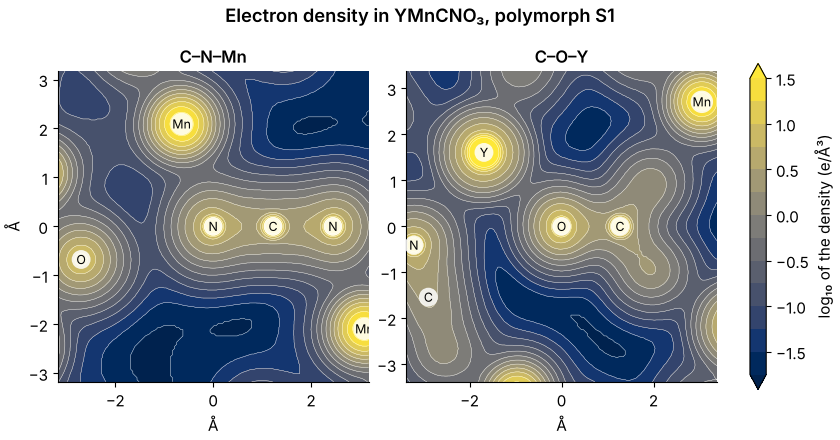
The density of all electrons in planes through C–N–Mn and C–O–Y, with contours a quarter of a decade apart. Atoms within 0.35 Å of a plane are labelled.

The electron localisation function, ELF, is near 1 where electrons pair, 0.5 in a uniform gas, and near 0 between closed shells. It was found from the smooth valence orbitals, as the mean of the two spins', on a grid of 24×54×70 points, so it is only qualitative near a nucleus, and means nothing inside the cores. These are its values along the same lines.

| Share | C–N | C–O | Mn–N | Mn–O | Y–O | Y–N | Mn–Mn |
| --- | --- | --- | --- | --- | --- | --- | --- |
| 0.25 | 0.53 | 0.49 | 0.69 | 0.71 | 0.70 | 0.71 | 0.37 |
| 0.30 | 0.71 | 0.69 | 0.58 | 0.62 | 0.66 | 0.70 | 0.14 |
| 0.35 | 0.82 | 0.81 | 0.37 | 0.41 | 0.57 | 0.62 | 0.10 |
| 0.40 | 0.86 | 0.86 | 0.16 | 0.20 | 0.42 | 0.41 | 0.09 |
| 0.45 | 0.87 | 0.88 | 0.11 | 0.12 | 0.26 | 0.18 | 0.10 |
| 0.50 | 0.87 | 0.87 | 0.25 | 0.20 | 0.19 | 0.11 | 0.11 |
| 0.55 | 0.85 | 0.85 | 0.49 | 0.39 | 0.27 | 0.23 | 0.11 |
| 0.60 | 0.81 | 0.81 | 0.71 | 0.63 | 0.50 | 0.56 | 0.10 |
| 0.65 | 0.72 | 0.75 | 0.84 | 0.79 | 0.73 | 0.80 | 0.11 |
| 0.70 | 0.59 | 0.66 | 0.86 | 0.83 | 0.83 | 0.88 | 0.16 |
| 0.75 | 0.44 | 0.53 | 0.84 | 0.82 | 0.84 | 0.88 | 0.36 |

| Pair | Mean ELF where the density is least |
| --- | --- |
| C–N | 0.81 |
| C–O | 0.77 |
| Mn–N | 0.20 |
| Mn–O | 0.16 |
| Y–O | 0.15 |
| Y–N | 0.11 |
| Mn–Mn | 0.11 |

Its maxima above 0.6 that lie over 0.45 Å from every nucleus mark bonding pairs, lone pairs, or the closed outer shell of an anion or a cation. One this close to a heavy atom can lie inside its core. In a void with almost no density the function is unreliable. Those over 0.5 Å beyond the nearest atom's covalent radius aren't listed. This is the highest beside each site.

| Nearest site | ELF | Fractional position | Distance (Å) | Next nearest | Its distance (Å) |
| --- | --- | --- | --- | --- | --- |
| O5 | 0.90 | 0.417 0.333 0.857 | 0.63 | C1 | 1.63 |
| O4 | 0.90 | 0.625 0.074 0.671 | 0.65 | C1 | 1.61 |
| O1 | 0.90 | 0.250 0.704 0.357 | 0.66 | C1 | 1.68 |
| N1 | 0.89 | 0.208 0.185 0.471 | 0.67 | C2 | 1.75 |
| N2 | 0.88 | 0.000 0.315 0.043 | 0.68 | C3 | 1.76 |
| C1 | 0.88 | 0.375 0.722 0.271 | 0.64 | O1 | 0.66 |
| C3 | 0.87 | 0.958 0.444 0.029 | 0.62 | N2 | 0.63 |
| C2 | 0.87 | 0.000 0.944 0.529 | 0.62 | N1 | 0.64 |
| O2 | 0.85 | 0.500 0.241 0.200 | 0.60 | Y2 | 1.84 |
| O3 | 0.85 | 0.792 0.500 0.557 | 0.58 | Y1 | 1.68 |
| O6 | 0.85 | 0.750 0.000 0.057 | 0.57 | Y2 | 1.75 |
| Y1 | 0.78 | 0.333 0.630 0.557 | 0.60 | O3 | 1.88 |
| Y2 | 0.77 | 0.333 0.130 0.057 | 0.54 | O6 | 1.89 |
| Mn1 | 0.72 | 0.917 0.019 0.257 | 0.47 | O4 | 1.85 |
| Mn2 | 0.72 | 0.792 0.537 0.743 | 0.47 | O1 | 1.85 |

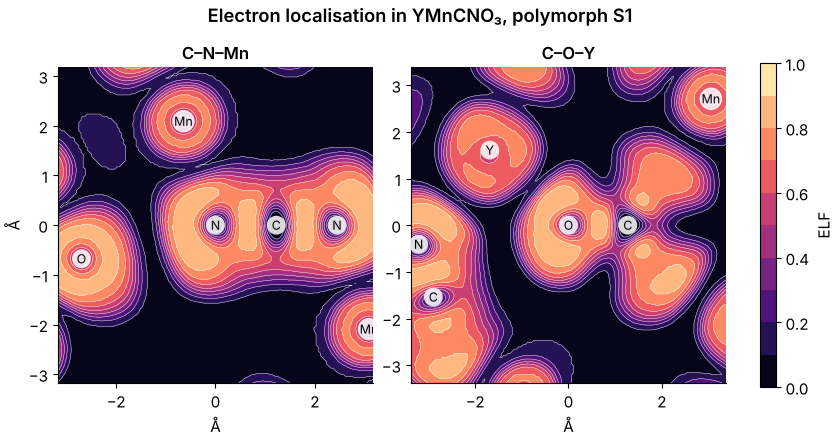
The electron localisation function of the valence electrons in planes through C–N–Mn and C–O–Y. Atoms within 0.35 Å of a plane are labelled, and values inside their cores mean nothing. Any specks or ragged edges where the density is low are numerical noise.

VASP averages an electron's electrostatic energy in the smooth density over a small sphere round each nucleus. Between atoms of one element, a lower energy tends to bind the core electrons more tightly. It isn't a core level, which also feels exchange and correlation, and the true shape of the atom's own shells inside its sphere. So calculated core levels can split by more or less. These are VASP's values in eV, with the atoms in order of atomic number.

```
 average (electrostatic) potential at core
       1-120.8997       2-119.5689       3-120.8996       4-119.4612       5-122.1029
       6-122.1029       7-122.0371       8-122.0371       9-120.5071      10-118.7833
      11-118.9564      12-120.4239      13-118.9564      14-120.2299      15-120.2299
      16-118.7833      17-118.9681      18-120.5070      19-118.9681      20-120.4239
      21 -93.7960      22 -93.7421      23 -93.7419      24 -93.7961      25 -39.0529
      26 -39.1327      27 -39.1327      28 -39.0529
```

| Site | Energy at the core (eV) | Below the element's mean (eV) | Madelung potential of the Bader charges (V) | Of the nominal charges (V) |
| --- | --- | --- | --- | --- |
| Y1 | -39.053 | -0.04 | -22.79 | -33.08 |
| Y2 | -39.133 | +0.04 | -22.01 | -31.39 |
| Mn1 | -93.796 | +0.03 | -17.09 | -23.71 |
| Mn2 | -93.742 | -0.03 | -17.52 | -25.55 |
| C1 | -120.900 | +0.69 | -34.54 | -53.69 |
| C2 | -119.569 | -0.64 | -28.77 | -56.58 |
| C3 | -119.461 | -0.75 | -29.53 | -57.46 |
| N1 | -122.103 | +0.03 | +23.09 | +44.99 |
| N2 | -122.037 | -0.03 | +22.97 | +44.71 |
| O1 | -120.507 | +0.86 | +19.55 | +32.23 |
| O2 | -118.783 | -0.86 | +14.97 | +18.14 |
| O3 | -118.956 | -0.69 | +15.44 | +19.27 |
| O4 | -120.424 | +0.78 | +20.06 | +33.28 |
| O5 | -120.230 | +0.59 | +19.89 | +33.89 |
| O6 | -118.968 | -0.68 | +16.46 | +21.28 |

The Madelung potentials are Ewald sums over point charges at the other nuclei. A higher one binds electrons more tightly, but it leaves out the atom's own charge and the shapes of its neighbours, so it need not follow small shifts. Their energy, E = ½ Σ qV, is -18.10 eV per atom with the Bader charges and -47.14 with the nominal ones.

## Thermal expansion and heat capacity of polymorph S1

The phonons here are calculated in the learned interatomic potential that was used for the structure search.

A harmonic crystal doesn't expand. A real one does because its frequencies change with strain, so that straining it can lower the phonons' free energy at the cost of some elastic energy. Two routes are taken. The first expands to first order about the static structure, which gives every direction. The second finds the least of the free energy over several volumes, which also gives the bulk modulus against temperature, but it keeps the static shape of the cell at each volume. Neither includes the change of frequency that the phonons' own amplitudes bring.

### Polymorph S1

The structure (P-1, 28 atoms) was taken from DFT and relaxed again in the learned potential, since phonons need a structure at rest in the forces that are used. Its volume went from 12.363 to 12.374 Å³ per atom, a change of 0.1%, and the furthest that an atom moved within the cell was 0.085 Å. The conventional cell is then a = 3.595, b = 8.832 and c = 11.355 Å, with α = 96.0°, β = 98.4° and γ = 101.3°.

The force constants come from moving each of the 28 atoms of the primitive cell by ±0.02 Å along three axes, in a supercell of 2660 atoms. On a mesh of 16×6×6 wave vectors, which avoids Γ, the frequencies reach 64.92 THz and average 14.04 THz. The lowest is 0.35 THz, so none is imaginary.

The mesh's modes are spread as follows, per atom of the crystal. Each mode is divided among the elements by their shares of its kinetic energy.

| Frequency (THz) | All | C | N | O | Mn | Y |
| --- | --- | --- | --- | --- | --- | --- |
| 0.00 to 2.16 | 0.1037 | 0.0039 | 0.0026 | 0.0197 | 0.0552 | 0.0224 |
| 2.16 to 4.33 | 0.3945 | 0.0163 | 0.0130 | 0.1096 | 0.1336 | 0.1220 |
| 4.33 to 6.49 | 0.4634 | 0.0234 | 0.0342 | 0.1539 | 0.1205 | 0.1314 |
| 6.49 to 8.66 | 0.4823 | 0.0398 | 0.0900 | 0.1946 | 0.0625 | 0.0953 |
| 8.66 to 10.82 | 0.3163 | 0.0198 | 0.0979 | 0.1350 | 0.0281 | 0.0355 |
| 10.82 to 12.99 | 0.1503 | 0.0099 | 0.0405 | 0.0776 | 0.0160 | 0.0064 |
| 12.99 to 15.15 | 0.1438 | 0.0020 | 0.0036 | 0.1282 | 0.0033 | 0.0067 |
| 15.15 to 17.31 | 0.1322 | 0.0013 | 0.0009 | 0.1194 | 0.0048 | 0.0058 |
| 17.31 to 19.48 | 0.0992 | 0.0017 | 0.0007 | 0.0904 | 0.0039 | 0.0025 |
| 19.48 to 21.64 | 0.2857 | 0.0995 | 0.0535 | 0.1319 | 0.0004 | 0.0004 |
| 23.81 to 25.97 | 0.0714 | 0.0557 | 0.0000 | 0.0157 | 0.0000 | 0.0000 |
| 32.46 to 34.63 | 0.0714 | 0.0006 | 0.0000 | 0.0707 | 0.0000 | 0.0000 |
| 38.96 to 41.12 | 0.0714 | 0.0001 | 0.0712 | 0.0001 | 0.0000 | 0.0000 |
| 41.12 to 43.28 | 0.0711 | 0.0521 | 0.0002 | 0.0187 | 0.0001 | 0.0000 |
| 43.28 to 45.45 | 0.0703 | 0.0505 | 0.0001 | 0.0197 | 0.0000 | 0.0000 |
| 45.45 to 47.61 | 0.0015 | 0.0011 | 0.0000 | 0.0004 | 0.0000 | 0.0000 |
| 60.60 to 62.76 | 0.0458 | 0.0328 | 0.0129 | 0.0001 | 0.0000 | 0.0000 |
| 62.76 to 64.93 | 0.0257 | 0.0182 | 0.0073 | 0.0001 | 0.0000 | 0.0000 |

#### Heat capacity and entropy

With x = hν/kT, a mode adds k·x²eˣ/(eˣ − 1)² to the heat capacity, k[x/(eˣ − 1) − ln(1 − e⁻ˣ)] to the entropy, and hν/2 + kT ln(1 − e⁻ˣ) to the free energy. These are averaged over the mesh, and given per atom. The mean square frequency is 369.14 THz², which corresponds to a Debye temperature of (h/k)·√(5⟨ν²⟩/3) = 1190 K.

| T (K) | Free energy (meV) | Energy (meV) | Entropy (k) | Cv (k) | Cv (J/(g K)) |
| --- | --- | --- | --- | --- | --- |
| 0 | 87.10 | 87.10 | 0.0000 | 0.0000 | 0.0000 |
| 30 | 87.07 | 87.19 | 0.0475 | 0.1282 | 0.0342 |
| 40 | 87.00 | 87.34 | 0.0988 | 0.2372 | 0.0634 |
| 50 | 86.89 | 87.60 | 0.1649 | 0.3609 | 0.0964 |
| 75 | 86.32 | 88.73 | 0.3722 | 0.6815 | 0.1821 |
| 100 | 85.27 | 90.51 | 0.6088 | 0.9694 | 0.2590 |
| 125 | 83.69 | 92.87 | 0.8518 | 1.2104 | 0.3234 |
| 150 | 81.60 | 95.70 | 1.0907 | 1.4107 | 0.3769 |
| 200 | 75.91 | 102.48 | 1.5414 | 1.7201 | 0.4595 |
| 250 | 68.38 | 110.40 | 1.9507 | 1.9448 | 0.5196 |
| 300 | 59.16 | 119.16 | 2.3209 | 2.1134 | 0.5646 |
| 350 | 48.43 | 128.56 | 2.6568 | 2.2440 | 0.5995 |
| 400 | 36.31 | 138.46 | 2.9635 | 2.3479 | 0.6272 |
| 450 | 22.92 | 148.76 | 3.2451 | 2.4323 | 0.6498 |
| 500 | 8.37 | 159.40 | 3.5051 | 2.5020 | 0.6684 |
| 600 | −23.89 | 181.45 | 3.9713 | 2.6094 | 0.6971 |
| 700 | −59.90 | 204.28 | 4.3797 | 2.6871 | 0.7179 |
| 800 | −99.24 | 227.70 | 4.7425 | 2.7449 | 0.7333 |
| 900 | −141.53 | 251.55 | 5.0684 | 2.7887 | 0.7450 |
| 1000 | −186.50 | 275.73 | 5.3640 | 2.8226 | 0.7540 |

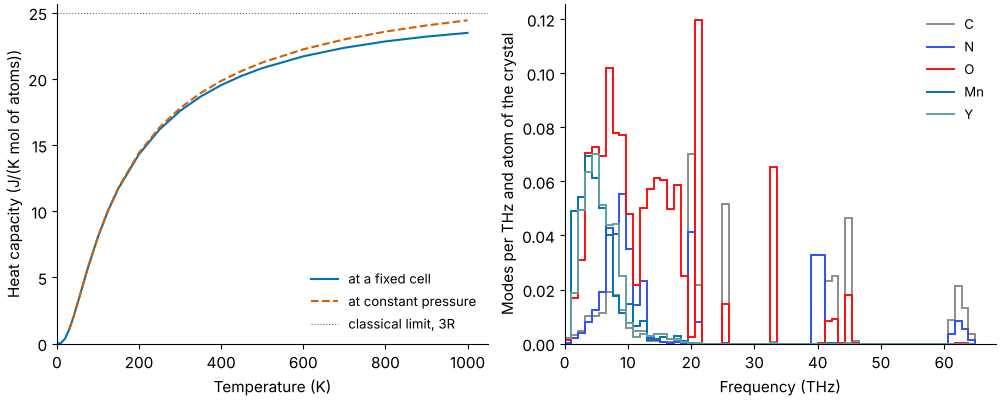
The lattice's heat capacity in S1 (left), and the density of the phonons from which it comes, divided among the elements by their shares of each mode's kinetic energy (right).

#### Stiffness

The cell was strained by ±0.6% in each of the six Voigt directions, with shears as engineering strains, and its atoms were relaxed each time. x, y and z are the Cartesian axes in which the conventional cell's unit vectors are a = (1.000, 0.000, 0.000), b = (−0.195, 0.981, 0.000), c = (−0.146, −0.136, 0.980). Stresses are in GPa, and positive in tension.

| Strain | xx | yy | zz | yz | xz | xy | Energy (meV/atom) | Largest shift (Å) |
| --- | --- | --- | --- | --- | --- | --- | --- | --- |
| +xx | 0.782 | 0.397 | 0.571 | 0.037 | −0.002 | 0.061 | 0.186 | 0.020 |
| −xx | −0.816 | −0.417 | −0.589 | −0.037 | 0.004 | −0.059 | 0.191 | 0.020 |
| +yy | 0.392 | 1.362 | 0.543 | −0.174 | −0.026 | 0.061 | 0.318 | 0.011 |
| −yy | −0.423 | −1.410 | −0.559 | 0.174 | 0.025 | −0.065 | 0.325 | 0.012 |
| +zz | 0.571 | 0.544 | 1.106 | −0.086 | −0.056 | 0.021 | 0.261 | 0.019 |
| −zz | −0.590 | −0.557 | −1.137 | 0.085 | 0.058 | −0.018 | 0.262 | 0.020 |
| +yz | 0.036 | −0.171 | −0.086 | 0.346 | 0.043 | −0.027 | 0.084 | 0.012 |
| −yz | −0.038 | 0.176 | 0.084 | −0.349 | −0.044 | 0.028 | 0.084 | 0.011 |
| +xz | −0.002 | −0.026 | −0.059 | 0.042 | 0.316 | 0.104 | 0.077 | 0.009 |
| −xz | 0.003 | 0.025 | 0.056 | −0.045 | −0.315 | −0.103 | 0.077 | 0.009 |
| +xy | 0.060 | 0.062 | 0.019 | −0.029 | 0.103 | 0.184 | 0.046 | 0.011 |
| −xy | −0.061 | −0.063 | −0.020 | 0.026 | −0.104 | −0.185 | 0.046 | 0.011 |

Each column of the stiffness is the difference between two such stresses over 0.012. So C₁₁ = (0.782 − (−0.816))/0.012 = 133.2 GPa. Making the matrix symmetric and giving it the relaxed structure's symmetry changes no entry by more than 0.1 GPa.

| C (GPa) | xx | yy | zz | yz | xz | xy |
| --- | --- | --- | --- | --- | --- | --- |
| xx | 133.2 | 67.9 | 96.7 | 6.2 | −0.5 | 10.1 |
| yy | 67.9 | 231.0 | 91.8 | −29.0 | −4.2 | 10.4 |
| zz | 96.7 | 91.8 | 186.9 | −14.2 | −9.5 | 3.3 |
| yz | 6.2 | −29.0 | −14.2 | 58.0 | 7.3 | −4.6 |
| xz | −0.5 | −4.2 | −9.5 | 7.3 | 52.5 | 17.2 |
| xy | 10.1 | 10.4 | 3.3 | −4.6 | 17.2 | 30.8 |

Its least eigenvalue is 18.7 GPa, so it resists every strain. Its inverse is the compliance S, and one over the sum of S's upper left nine entries is the static bulk modulus under even pressure, 106.9 GPa.

#### Grüneisen parameters

The force constants were calculated again in each of the twelve strained cells. A mode with eigenvector e and angular frequency ω then has γᵢ = −⟨e|∂D/∂εᵢ|e⟩/(2ω²) = −∂ln ω/∂εᵢ, where D is the dynamical matrix, and its volume parameter is the mean of γ along x, y and z. The optical modes at Γ are these. Modes within 0.005 THz share their mean. No separate long-range electric term is added to the phonons, so the splitting of longitudinal from transverse optical modes is missing at Γ and rough near it.

| Mode | THz | Mostly | γ xx | γ yy | γ zz | γ volume |
| --- | --- | --- | --- | --- | --- | --- |
| 4 | 1.47 | Mn 76% | −1.42 | 3.16 | 1.23 | 0.99 |
| 5 | 1.56 | Mn 74% | −1.28 | 3.68 | 0.88 | 1.09 |
| 6 | 2.44 | Mn 76% | 0.39 | 0.59 | 0.17 | 0.38 |
| 7 | 2.44 | Y 53% | 0.39 | 0.59 | 0.17 | 0.38 |
| 8 | 2.80 | Mn 64% | −1.24 | −0.75 | 0.44 | −0.52 |
| 9 | 2.86 | Y 54% | −1.20 | −0.15 | 0.15 | −0.40 |
| 10 | 3.12 | Mn 42% | 1.58 | 3.56 | 0.92 | 2.02 |
| 11 | 3.20 | O 49% | −1.49 | −1.14 | 1.21 | −0.48 |
| 12 | 3.54 | Y 51% | 0.47 | 1.28 | 0.97 | 0.90 |
| 13 | 3.54 | Mn 39% | 0.47 | 1.28 | 0.97 | 0.90 |
| 14 | 3.76 | Mn 48% | −1.68 | −0.04 | 0.40 | −0.44 |
| 15 | 3.90 | Y 61% | 0.28 | 0.87 | 1.09 | 0.75 |
| 16 | 4.20 | Y 44% | 0.74 | 0.58 | 2.01 | 1.11 |
| 17 | 4.30 | O 62% | 0.40 | 1.21 | 0.39 | 0.67 |
| 18 | 4.37 | O 60% | 0.71 | 0.26 | −0.40 | 0.19 |
| 19 | 4.59 | Y 69% | 0.09 | 0.72 | 0.61 | 0.47 |
| 20 | 4.84 | Y 62% | −0.11 | 0.76 | 0.34 | 0.33 |
| 21 | 5.15 | Mn 36% | 0.47 | 0.76 | 1.19 | 0.81 |
| 22 | 5.18 | O 48% | 1.13 | 2.39 | 1.61 | 1.71 |
| 23 | 5.58 | O 50% | 0.97 | 1.92 | 1.40 | 1.43 |
| 24 | 5.75 | Mn 34% | 0.42 | 2.50 | 3.00 | 1.97 |
| 25 | 5.91 | N 34% | 2.50 | 4.31 | 1.86 | 2.89 |
| 26 | 6.15 | O 50% | 0.47 | 2.10 | 2.20 | 1.59 |
| 27 | 6.35 | O 61% | 0.84 | 3.00 | 2.08 | 1.98 |
| 28 | 6.38 | O 52% | 1.12 | 2.42 | 2.41 | 1.99 |
| 29 | 6.52 | O 32% | 0.77 | 2.85 | 3.78 | 2.46 |
| 30 | 6.64 | O 39% | 0.81 | 2.37 | 1.82 | 1.67 |
| 31 | 6.88 | O 40% | 1.87 | 2.59 | 2.48 | 2.32 |
| 32 | 7.02 | Y 55% | 1.32 | 2.60 | 1.18 | 1.70 |
| 33 | 7.15 | N 34% | 3.35 | 4.02 | 1.85 | 3.07 |
| 34 | 7.24 | N 54% | 1.61 | 2.59 | 1.58 | 1.93 |
| 35 | 7.44 | O 79% | 2.23 | 3.39 | 2.52 | 2.71 |
| 36 | 7.45 | O 57% | 2.04 | 2.30 | 2.69 | 2.34 |
| 37 | 7.78 | O 34% | 2.33 | 3.58 | 1.82 | 2.58 |
| 38 | 7.88 | O 56% | 2.23 | 3.99 | 1.18 | 2.47 |
| 39 | 7.93 | O 49% | 1.60 | 1.46 | 2.43 | 1.83 |
| 40 | 8.43 | N 51% | 2.74 | 2.64 | 1.35 | 2.24 |
| 41 | 8.53 | O 52% | 1.62 | 1.85 | 2.71 | 2.06 |
| 42 | 8.91 | O 76% | 0.48 | 1.51 | 1.31 | 1.10 |
| 43 | 8.92 | N 47% | 2.20 | 2.63 | 1.18 | 2.00 |
| 44 | 9.10 | Y 44% | 0.97 | 1.08 | 1.19 | 1.08 |
| 45 | 9.32 | O 53% | 0.19 | 0.91 | 0.84 | 0.65 |
| 46 | 9.49 | N 46% | 1.90 | 2.90 | 1.38 | 2.06 |
| 47 | 9.72 | O 55% | 0.83 | 1.06 | 2.49 | 1.46 |
| 48 | 10.42 | Mn 29% | 0.73 | 0.71 | 2.60 | 1.34 |
| 49 | 10.60 | N 48% | 0.55 | 0.40 | 2.24 | 1.06 |
| 50 | 11.39 | N 49% | 0.53 | 0.70 | 2.83 | 1.36 |
| 51 | 11.94 | N 36% | 0.79 | 0.50 | 2.43 | 1.24 |
| 52 | 12.55 | O 82% | 1.16 | 0.77 | 0.68 | 0.87 |
| 53 | 12.82 | O 89% | 1.80 | 0.47 | 0.93 | 1.07 |
| 54 | 13.32 | O 57% | 0.75 | 0.75 | 1.66 | 1.05 |
| 55 | 13.91 | O 88% | 1.40 | 1.16 | 1.48 | 1.35 |
| 56 | 14.24 | O 94% | 1.02 | 1.67 | 0.96 | 1.22 |
| 57 | 14.51 | O 89% | 1.17 | 1.77 | 1.39 | 1.44 |
| 58 | 15.21 | O 96% | 1.12 | 0.49 | 1.28 | 0.96 |
| 59 | 15.53 | O 90% | 0.71 | 1.23 | 1.35 | 1.10 |
| 60 | 15.93 | O 88% | 0.89 | 0.86 | 1.28 | 1.01 |
| 61 | 16.41 | O 95% | 0.89 | 0.95 | 1.73 | 1.19 |
| 62 | 17.00 | O 88% | 1.28 | 0.82 | 1.21 | 1.10 |
| 63 | 17.26 | O 92% | 1.39 | 1.09 | 1.64 | 1.37 |
| 64 | 18.31 | O 89% | 1.09 | 0.63 | 1.61 | 1.11 |
| 65 | 19.65 | C 67% | −0.19 | 0.05 | −0.20 | −0.12 |
| 66 | 19.92 | C 63% | −0.12 | 0.01 | −0.20 | −0.10 |
| 67 | 20.41 | C 61% | −0.16 | −0.25 | 0.03 | −0.13 |
| 68 | 20.69 | C 55% | 0.00 | −0.17 | 0.08 | −0.03 |
| 69 | 20.90 | O 86% | 0.13 | 0.39 | 0.19 | 0.24 |
| 70 | 20.90 | O 91% | 0.13 | 0.39 | 0.19 | 0.24 |
| 71 | 21.52 | O 92% | 0.33 | 0.43 | 0.30 | 0.35 |
| 72 | 21.53 | O 91% | 0.33 | 0.43 | 0.32 | 0.36 |
| 73 | 25.69 | C 79% | −0.13 | 0.04 | 0.01 | −0.03 |
| 74 | 25.71 | C 79% | −0.12 | 0.04 | 0.03 | −0.02 |
| 75 | 33.12 | O 99% | 0.29 | 0.39 | 0.37 | 0.35 |
| 76 | 33.13 | O 99% | 0.28 | 0.38 | 0.37 | 0.34 |
| 77 | 39.92 | N 100% | 0.26 | 0.56 | 0.38 | 0.40 |
| 78 | 40.17 | N 99% | 0.43 | 0.72 | 0.32 | 0.49 |
| 79 | 42.59 | C 74% | 0.30 | 0.54 | 0.38 | 0.41 |
| 80 | 42.97 | C 73% | 0.31 | 0.49 | 0.39 | 0.40 |
| 81 | 44.59 | C 72% | 0.27 | 0.28 | 0.22 | 0.26 |
| 82 | 45.42 | C 71% | 0.30 | 0.27 | 0.20 | 0.26 |
| 83 | 62.78 | C 72% | 0.33 | 0.67 | 0.40 | 0.47 |
| 84 | 63.53 | C 71% | 0.39 | 0.70 | 0.38 | 0.49 |

Over the whole mesh, with the branches numbered by frequency at each wave vector:

| Branch | Range (THz) | Mean γ | Its standard deviation | Heat capacity at 300 K (k) | Mostly |
| --- | --- | --- | --- | --- | --- |
| 1 | 0.35 to 2.09 | 1.17 | 0.92 | 0.995 | Mn 52% |
| 2 | 0.48 to 2.38 | 1.71 | 0.87 | 0.993 | Mn 58% |
| 3 | 0.85 to 2.59 | 2.06 | 1.02 | 0.991 | Mn 48% |
| 4 | 1.48 to 2.82 | 2.03 | 1.04 | 0.988 | Mn 47% |
| 5 | 1.58 to 3.27 | 1.07 | 0.77 | 0.985 | Mn 38% |
| 6 | 2.00 to 3.48 | 0.99 | 0.62 | 0.982 | Mn 35% |
| 7 | 2.29 to 3.65 | 0.85 | 0.56 | 0.979 | Y 32% |
| 8 | 2.75 to 3.79 | 0.61 | 0.58 | 0.977 | O 32% |
| 9 | 2.86 to 3.91 | 0.75 | 0.54 | 0.975 | O 31% |
| 10 | 3.04 to 4.04 | 0.91 | 0.61 | 0.973 | O 33% |
| 11 | 3.23 to 4.24 | 0.92 | 0.56 | 0.970 | O 33% |
| 12 | 3.34 to 4.37 | 1.01 | 0.53 | 0.967 | Mn 35% |
| 13 | 3.48 to 4.56 | 1.11 | 0.52 | 0.965 | Mn 32% |
| 14 | 3.60 to 4.68 | 0.96 | 0.42 | 0.962 | O 33% |
| 15 | 3.70 to 4.85 | 0.97 | 0.40 | 0.960 | O 33% |
| 16 | 3.97 to 5.00 | 1.01 | 0.40 | 0.957 | O 32% |
| 17 | 4.22 to 5.12 | 0.94 | 0.33 | 0.954 | O 32% |
| 18 | 4.34 to 5.25 | 0.95 | 0.31 | 0.951 | O 34% |
| 19 | 4.57 to 5.35 | 0.95 | 0.28 | 0.948 | Y 33% |
| 20 | 4.75 to 5.46 | 1.01 | 0.32 | 0.945 | Y 37% |
| 21 | 4.85 to 5.65 | 1.14 | 0.29 | 0.942 | Y 30% |
| 22 | 5.07 to 5.90 | 1.26 | 0.30 | 0.937 | Mn 30% |
| 23 | 5.23 to 6.08 | 1.38 | 0.27 | 0.933 | O 31% |
| 24 | 5.43 to 6.23 | 1.47 | 0.33 | 0.929 | O 35% |
| 25 | 5.70 to 6.41 | 1.73 | 0.39 | 0.924 | O 30% |
| 26 | 5.91 to 6.52 | 1.60 | 0.33 | 0.920 | O 40% |
| 27 | 6.04 to 6.62 | 1.68 | 0.35 | 0.916 | O 47% |
| 28 | 6.29 to 6.82 | 1.68 | 0.28 | 0.913 | O 52% |
| 29 | 6.45 to 6.95 | 1.81 | 0.33 | 0.910 | O 44% |
| 30 | 6.57 to 7.08 | 2.02 | 0.39 | 0.905 | O 39% |
| 31 | 6.75 to 7.25 | 1.98 | 0.29 | 0.901 | O 39% |
| 32 | 6.97 to 7.41 | 2.12 | 0.28 | 0.897 | O 38% |
| 33 | 7.10 to 7.58 | 2.13 | 0.26 | 0.892 | O 34% |
| 34 | 7.22 to 7.74 | 2.13 | 0.30 | 0.889 | O 35% |
| 35 | 7.36 to 7.94 | 2.05 | 0.35 | 0.885 | O 37% |
| 36 | 7.42 to 8.08 | 2.05 | 0.31 | 0.882 | O 36% |
| 37 | 7.59 to 8.34 | 2.01 | 0.29 | 0.875 | O 36% |
| 38 | 7.78 to 8.42 | 1.97 | 0.29 | 0.871 | O 43% |
| 39 | 7.95 to 8.60 | 1.91 | 0.33 | 0.866 | O 44% |
| 40 | 8.19 to 8.93 | 1.81 | 0.33 | 0.860 | O 39% |
| 41 | 8.38 to 9.07 | 1.62 | 0.30 | 0.853 | O 41% |
| 42 | 8.59 to 9.15 | 1.63 | 0.30 | 0.848 | O 40% |
| 43 | 8.80 to 9.34 | 1.50 | 0.30 | 0.842 | O 40% |
| 44 | 8.92 to 9.45 | 1.31 | 0.30 | 0.838 | O 45% |
| 45 | 9.08 to 9.58 | 1.20 | 0.36 | 0.833 | O 48% |
| 46 | 9.37 to 9.90 | 1.34 | 0.36 | 0.824 | O 46% |
| 47 | 9.64 to 10.38 | 1.29 | 0.15 | 0.812 | O 55% |
| 48 | 9.96 to 10.74 | 1.37 | 0.13 | 0.802 | O 42% |
| 49 | 10.18 to 11.24 | 1.27 | 0.09 | 0.791 | O 38% |
| 50 | 10.60 to 11.82 | 1.17 | 0.08 | 0.778 | N 40% |
| 51 | 11.50 to 12.37 | 1.33 | 0.11 | 0.749 | O 39% |
| 52 | 11.80 to 12.69 | 1.28 | 0.14 | 0.739 | O 50% |
| 53 | 12.08 to 12.88 | 1.20 | 0.13 | 0.727 | O 63% |
| 54 | 12.34 to 13.91 | 1.30 | 0.17 | 0.706 | O 78% |
| 55 | 13.17 to 14.18 | 1.31 | 0.07 | 0.678 | O 92% |
| 56 | 13.49 to 14.38 | 1.31 | 0.11 | 0.670 | O 91% |
| 57 | 13.95 to 14.81 | 1.18 | 0.11 | 0.654 | O 88% |
| 58 | 14.73 to 15.46 | 1.15 | 0.08 | 0.628 | O 89% |
| 59 | 15.26 to 16.08 | 1.14 | 0.12 | 0.609 | O 88% |
| 60 | 15.81 to 16.63 | 1.13 | 0.10 | 0.589 | O 90% |
| 61 | 16.48 to 17.34 | 1.09 | 0.07 | 0.560 | O 93% |
| 62 | 16.97 to 17.74 | 1.12 | 0.11 | 0.541 | O 92% |
| 63 | 17.28 to 18.46 | 1.07 | 0.06 | 0.522 | O 91% |
| 64 | 18.10 to 18.86 | 0.93 | 0.08 | 0.503 | O 90% |
| 65 | 19.66 to 20.14 | −0.07 | 0.02 | 0.456 | C 65% |
| 66 | 19.92 to 20.27 | −0.09 | 0.03 | 0.449 | C 61% |
| 67 | 20.39 to 20.53 | −0.09 | 0.03 | 0.439 | C 60% |
| 68 | 20.49 to 20.74 | −0.03 | 0.01 | 0.434 | C 57% |
| 69 | 20.88 to 20.93 | 0.25 | 0.01 | 0.424 | O 89% |
| 70 | 20.90 to 20.94 | 0.25 | 0.01 | 0.424 | O 88% |
| 71 | 21.50 to 21.52 | 0.36 | 0.00 | 0.405 | O 92% |
| 72 | 21.51 to 21.54 | 0.36 | 0.00 | 0.404 | O 92% |
| 73 | 25.69 to 25.93 | −0.03 | 0.01 | 0.283 | C 78% |
| 74 | 25.71 to 25.94 | −0.03 | 0.01 | 0.282 | C 78% |
| 75 | 33.06 to 33.13 | 0.35 | 0.00 | 0.142 | O 99% |
| 76 | 33.07 to 33.14 | 0.35 | 0.00 | 0.142 | O 99% |
| 77 | 39.87 to 39.93 | 0.40 | 0.00 | 0.069 | N 100% |
| 78 | 40.11 to 40.18 | 0.49 | 0.00 | 0.067 | N 100% |
| 79 | 41.67 to 43.07 | 0.41 | 0.01 | 0.053 | C 73% |
| 80 | 41.70 to 43.32 | 0.41 | 0.01 | 0.053 | C 73% |
| 81 | 44.61 to 45.23 | 0.30 | 0.03 | 0.039 | C 72% |
| 82 | 44.93 to 45.58 | 0.30 | 0.03 | 0.038 | C 72% |
| 83 | 61.21 to 63.67 | 0.47 | 0.01 | 0.005 | C 72% |
| 84 | 61.75 to 64.92 | 0.52 | 0.02 | 0.004 | C 71% |

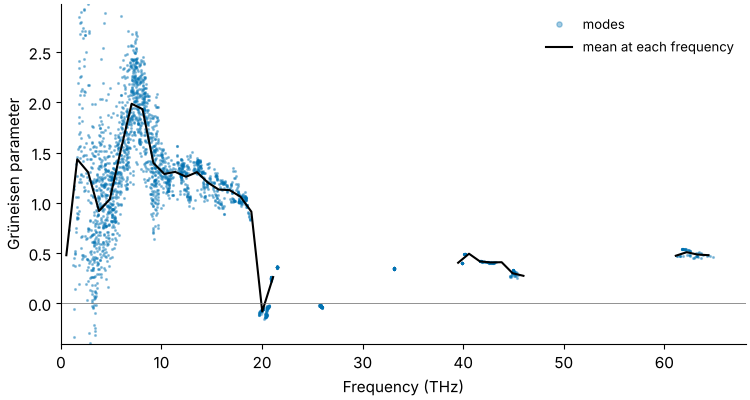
The volume Grüneisen parameters of 2,500 modes of S1 picked at random from the mesh, of which 13 lie outside the plot. A positive one softens as the crystal swells. Modes with a negative one hold 5.0% of the heat capacity at 300 K.

#### Expansion to first order

Warming at a fixed cell builds up a thermal pressure, positive in compression, whose slope with temperature is Σ c·γᵢ/V over the modes, where c is a mode's heat capacity. Letting the cell yield turns that into α = S·Σ c·γ/V. At 300 K, Cv = 2.1134 k per atom and V = 12.374 Å³ per atom, so Cv/V = 2.3580 MPa/K.

| Direction | γ, weighted by heat capacity | Thermal pressure's slope (MPa/K) | α (10⁻⁶/K) |
| --- | --- | --- | --- |
| xx | 1.147 | 2.705 | 8.15 |
| yy | 1.484 | 3.500 | 10.60 |
| zz | 1.230 | 2.901 | 6.44 |
| yz | 0.076 | 0.178 | 11.02 |
| xz | 0.083 | 0.196 | −2.44 |
| xy | 0.319 | 0.753 | 20.53 |

The first three add up to a volume coefficient of 25.2×10⁻⁶/K, and the shears are engineering strains. The tensor's principal values are −3.2, 7.9, 20.6×10⁻⁶/K. Zero-point motion alone swells the static cell by 0.72% in volume. The heat capacity at constant pressure adds T·V·α·C·α, which is 0.0255 k per atom at 300 K.

| T (K) | γ = αBV/Cv | α along a (10⁻⁶/K) | along b | along c | α volume | Volume over the static one (%) | Cp (J/(K mol of atoms)) |
| --- | --- | --- | --- | --- | --- | --- | --- |
| 30 | 1.136 | 1.15 | 0.06 | −0.35 | 1.52 | 0.725 | 1.066 |
| 40 | 1.079 | 1.62 | 0.13 | −0.27 | 2.67 | 0.727 | 1.973 |
| 50 | 1.070 | 2.05 | 0.36 | −0.08 | 4.03 | 0.730 | 3.003 |
| 75 | 1.124 | 3.19 | 1.44 | 0.65 | 7.99 | 0.745 | 5.675 |
| 100 | 1.171 | 4.28 | 2.63 | 1.55 | 11.84 | 0.770 | 8.081 |
| 125 | 1.193 | 5.19 | 3.63 | 2.44 | 15.07 | 0.804 | 10.102 |
| 150 | 1.200 | 5.93 | 4.41 | 3.23 | 17.66 | 0.845 | 11.788 |
| 200 | 1.188 | 7.00 | 5.48 | 4.45 | 21.32 | 0.943 | 14.409 |
| 250 | 1.165 | 7.69 | 6.14 | 5.27 | 23.65 | 1.056 | 16.329 |
| 300 | 1.143 | 8.15 | 6.58 | 5.84 | 25.20 | 1.178 | 17.784 |
| 350 | 1.122 | 8.48 | 6.88 | 6.24 | 26.28 | 1.307 | 18.923 |
| 400 | 1.105 | 8.71 | 7.10 | 6.53 | 27.06 | 1.440 | 19.840 |
| 450 | 1.090 | 8.89 | 7.28 | 6.75 | 27.66 | 1.577 | 20.595 |
| 500 | 1.077 | 9.03 | 7.41 | 6.92 | 28.11 | 1.717 | 21.228 |
| 600 | 1.057 | 9.23 | 7.62 | 7.17 | 28.78 | 2.001 | 22.226 |
| 700 | 1.042 | 9.37 | 7.76 | 7.33 | 29.22 | 2.292 | 22.977 |
| 800 | 1.031 | 9.46 | 7.87 | 7.44 | 29.54 | 2.585 | 23.562 |
| 900 | 1.023 | 9.53 | 7.95 | 7.52 | 29.78 | 2.882 | 24.030 |
| 1000 | 1.017 | 9.59 | 8.01 | 7.58 | 29.95 | 3.181 | 24.415 |

Under 30 K the mesh is too coarse for the few modes that count.

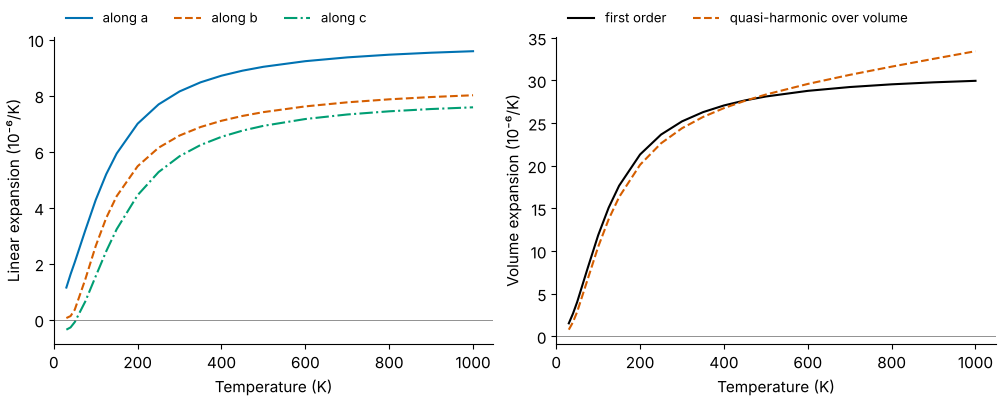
The coefficients of thermal expansion of S1, along the conventional cell's axes to first order (left) and of its volume (right). The quasi-harmonic curve ends where its least free energy leaves the volumes in the fit, or at 1,000 K.

#### The quasi-harmonic approximation over volume

At each of these volumes the cell's shape and the atoms were relaxed in the static potential, and the phonons were calculated again. Energies are in meV per atom, the static one being measured from the static minimum.

| Change (%) | Volume (Å³/atom) | Static energy | Static pressure (GPa) | Lowest mode (THz) | Mean (THz) | Phonons' free energy at 0 K | 300 K | 600 K | 900 K | In the fit |
| --- | --- | --- | --- | --- | --- | --- | --- | --- | --- | --- |
| −3.5 | 11.941 | 5.40 | 4.100 | 0.35 | 14.376 | 89.18 | 62.34 | −18.59 | −133.95 | yes |
| −2.0 | 12.127 | 1.72 | 2.272 | 0.35 | 14.233 | 88.29 | 61.03 | −20.75 | −137.03 | yes |
| −1.0 | 12.250 | 0.42 | 1.103 | 0.36 | 14.138 | 87.71 | 60.17 | −22.16 | −139.05 | yes |
| 0.0 | 12.374 | 0.00 | 0.000 | 0.35 | 14.040 | 87.10 | 59.16 | −23.89 | −141.53 | yes |
| 1.0 | 12.498 | 0.40 | −1.037 | 0.35 | 13.947 | 86.52 | 58.25 | −25.41 | −143.73 | yes |
| 2.0 | 12.622 | 1.59 | −2.017 | 0.35 | 13.855 | 85.95 | 57.35 | −26.95 | −145.93 | yes |
| 3.5 | 12.807 | 4.73 | −3.385 | 0.35 | 13.724 | 85.14 | 56.05 | −29.16 | −149.11 | yes |
| 5.0 | 12.993 | 9.38 | −4.642 | 0.36 | 13.599 | 84.36 | 54.69 | −31.50 | −152.51 | yes |
| 7.0 | 13.240 | 17.72 | −6.110 | 0.12 | 13.427 | 83.30 | 52.16 | −36.10 | −159.26 | no |
| 9.5 | 13.550 | 30.98 | −7.552 | 1.24i | 13.241 | 82.18 | 51.28 | −36.42 | −158.72 | no |

Modes that are imaginary or under 0.1 THz are left out of the sums, and take their entropy with them. So the fit uses the longest run of volumes round the static one in which a real lowest mode keeps a third of its frequency, the share that is left out changes by under 0.05%, the cell relaxed, and the results lie on smooth curves.

The static energy is fitted by a third-order Birch–Murnaghan curve, which gives the calculated pressures within 0.04 GPa, and the phonons' free energy by a parabola, which misses it at 300 K by at most 0.076 meV per atom. Their sum F is least at the equilibrium volume. There B = V·∂²F/∂V², α = (∂s/∂V)/B with s the entropy, and Cp = Cv + T·V·B·α².

| T (K) | Volume (Å³/atom) | B (GPa) | α volume (10⁻⁶/K) | The same to first order | Cp (J/(K mol of atoms)) |
| --- | --- | --- | --- | --- | --- |
| 0 | 12.4619 | 104.7 | 0.0 | 0.0 | 0.000 |
| 50 | 12.4624 | 104.7 | 2.9 | 4.0 | 3.034 |
| 75 | 12.4637 | 104.5 | 6.7 | 8.0 | 5.734 |
| 100 | 12.4663 | 104.3 | 10.5 | 11.8 | 8.149 |
| 125 | 12.4703 | 104.0 | 13.7 | 15.1 | 10.168 |
| 150 | 12.4750 | 103.6 | 16.3 | 17.7 | 11.846 |
| 200 | 12.4863 | 102.9 | 20.1 | 21.3 | 14.445 |
| 250 | 12.4997 | 102.2 | 22.6 | 23.7 | 16.341 |
| 300 | 12.5144 | 101.4 | 24.4 | 25.2 | 17.775 |
| 350 | 12.5302 | 100.6 | 25.7 | 26.3 | 18.895 |
| 400 | 12.5468 | 99.8 | 26.8 | 27.1 | 19.795 |
| 450 | 12.5636 | 99.0 | 27.6 | 27.7 | 20.535 |
| 500 | 12.5812 | 98.2 | 28.3 | 28.1 | 21.154 |
| 600 | 12.6178 | 96.6 | 29.6 | 28.8 | 22.130 |
| 700 | 12.6559 | 94.9 | 30.7 | 29.2 | 22.863 |
| 800 | 12.6954 | 93.3 | 31.6 | 29.5 | 23.435 |
| 900 | 12.7361 | 91.6 | 32.5 | 29.8 | 23.895 |
| 1000 | 12.7782 | 89.9 | 33.4 | 30.0 | 24.278 |

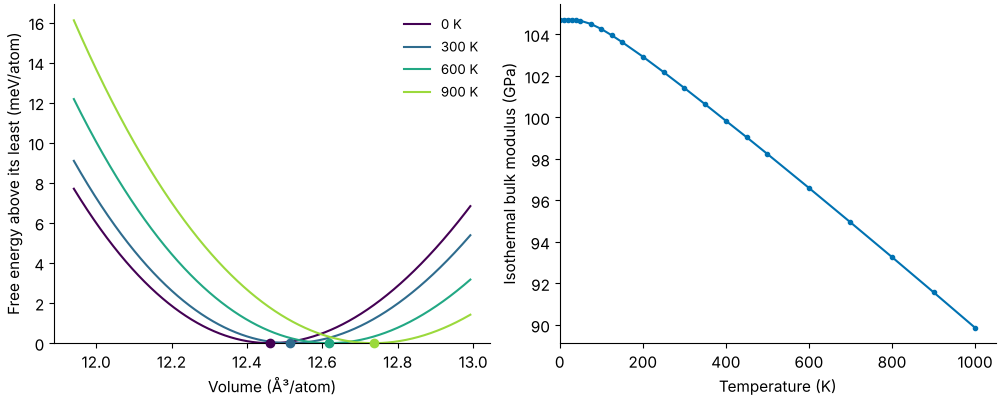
The fitted quasi-harmonic free energy of S1 against volume, each curve measured from its own lowest value, with a dot on each minimum that lies inside the range (left). The bulk modulus is the curvature at the minimum (right).

#### Error bars

The first-order calculation was repeated with a supercell of 1204 atoms, a mesh of 12×6×4 and strains of ±1.0%. Its lowest mode is 0.38 THz. At 300 K the two runs give the following.

| Run | α along a (10⁻⁶/K) | along b | along c | α volume | γ = αBV/Cv | Static B (GPa) | Cp (J/(K mol of atoms)) | Entropy (J/(K mol of atoms)) |
| --- | --- | --- | --- | --- | --- | --- | --- | --- |
| Main | 8.15 | 6.58 | 5.84 | 25.20 | 1.14 | 106.93 | 17.78 | 19.30 |
| Repeated | 4.47 | 6.44 | 7.41 | 23.63 | 1.07 | 107.16 | 17.78 | 19.30 |

The fit over volume was repeated without an outer volume.

| Fit | B (GPa) | α volume (10⁻⁶/K) |
| --- | --- | --- |
| All volumes | 101.42 | 24.39 |
| Without the smallest | 102.55 | 24.37 |
| Without the largest | 101.26 | 24.47 |

| Value | Source | Arithmetic | Change |
| --- | --- | --- | --- |
| Volume expansion, first order (10⁻⁶/K) | supercell, mesh and strain | 23.63 − 25.20 | −1.57 |
| Volume expansion, first order (10⁻⁶/K) | the two theories | 24.39 − 25.20 | −0.81 |
| Volume expansion, quasi-harmonic over volume (10⁻⁶/K) | the two theories | 25.20 − 24.39 | 0.81 |
| Volume expansion, quasi-harmonic over volume (10⁻⁶/K) | the fit's range | 24.47 − 24.39 | 0.08 |
| Grüneisen parameter, αBV/Cv | supercell, mesh and strain | 1.07 − 1.14 | −0.07 |
| Grüneisen parameter, αBV/Cv | the two theories | −0.81 × 0.0453, which is BV/Cv in 10⁶ K | −0.04 |
| Cp (J/(K mol of atoms)) | supercell, mesh and strain | 17.78 − 17.78 | 0.00 |
| Cp (J/(K mol of atoms)) | the expansion's bar | 2 × 1.77/31.66 × 0.21, which is Cp − Cv; 31.66 is the sum of the principal expansions without their signs | 0.02 |
| Vibrational entropy (J/(K mol of atoms)) | supercell, mesh and strain | 19.30 − 19.30 | 0.00 |
| Static bulk modulus (GPa) | supercell, mesh and strain | 107.16 − 106.93 | 0.23 |
| Bulk modulus, quasi-harmonic over volume (GPa) | the fit's range | 102.55 − 101.42 | 1.13 |

A value's bar is the root of the sum of the squares of its changes, and at least one in the last place that is printed.

### The polymorph's values

| At 300 K | Value | Error bar | The bar covers |
| --- | --- | --- | --- |
| Volume expansion, first order (10⁻⁶/K) | 25.2 | ±1.8 | supercell, mesh and strain; the two theories |
| Volume expansion, quasi-harmonic over volume (10⁻⁶/K) | 24.4 | ±0.8 | the two theories; the fit's range |
| Grüneisen parameter, αBV/Cv | 1.14 | ±0.08 | supercell, mesh and strain; the two theories |
| Cp (J/(K mol of atoms)) | 17.78 | ±0.02 | supercell, mesh and strain; the expansion's bar |
| Vibrational entropy (J/(K mol of atoms)) | 19.30 | ±0.01 | supercell, mesh and strain |
| Static bulk modulus (GPa) | 106.9 | ±0.2 | supercell, mesh and strain |
| Bulk modulus, quasi-harmonic over volume (GPa) | 101.4 | ±1.1 | the fit's range |
| Cp (J/(g K)) | 0.571 | ±0.001 | supercell, mesh and strain; the expansion's bar |
| Debye temperature of the hot limit, from the mean square frequency (K) | 1190 | not calculated | nothing |

The linear expansion of S1 at 300 K, to first order and in 10⁻⁶/K, is:

| Run | Along a | Along b | Along c | Least principal value | Middle | Greatest |
| --- | --- | --- | --- | --- | --- | --- |
| Main | 8.2 | 6.6 | 5.8 | −3.2 | 7.9 | 20.6 |
| Repeated with other settings | 4.5 | 6.4 | 7.4 | −5.6 | 8.6 | 20.7 |

As a test, six supercells were drawn from the harmonic phonons' own distribution of displacements, with zero-point motion. This is the rms force that the harmonic constants miss in them, as a share of the whole, at the first of 100, 300 and 600 K where it passes 40%. The test's supercell is smaller than the phonons', and has harmonic constants of its own. A large share need not shift an element's mean frequency much.

| T (K) | All atoms of S1 | C | N | O | Mn | Y |
| --- | --- | --- | --- | --- | --- | --- |
| 600 | 34% | 26% | 36% | 40% | 48% | 33% |

No bar covers anharmonicity beyond the quasi-harmonic level or the functional's error. The potential has no spins, so magnetic order, its heat capacity and its coupling to the lattice are left out. For Mn in S1 48% of the rms force isn't harmonic at 600 K, so that element's motion is rough from there. No separate long-range electric term is added to the phonons, so the splitting of longitudinal from transverse optical modes is missing at Γ and rough near it. Values above room temperature assume that the phase survives.

## Inelastic neutron scattering of polymorph S1

The phonons here are calculated in the learned interatomic potential that was used for the structure search.

A neutron that creates a phonon loses that phonon's energy, so the scattering at each momentum transfer Q maps the spectrum. For one mode of angular frequency ω and eigenvector e, the strength is |Σ b·exp(−Q·U·Q/2)·(Q·e)/√m|²·(n + 1)·ħ/(2ω). Σ runs over the primitive cell's N atoms, b is the natural element's coherent scattering length in pymatgen's table, U the atom's mean square displacement, m its mass and n the mode's occupation. The dynamical matrix is taken at Q with the atoms' positions in its phases, so e already holds the phase factor through which the atoms interfere. S(Q, E) is the sum of the strengths in an energy bin, averaged over the directions of Q, and divided by N and by the bin's width. Modes under 0.1 THz are left out.

### Polymorph S1

The phonons are the learned potential's, from a supercell of 2660 atoms. In each of 40 shells of Q, 0.25 1/Å thick, 100 vectors were drawn at random. The table gives S(Q, E) in thousandths of fm² per meV and atom, averaged over ranges of Q in 1/Å. Empty rows are skipped. Below the optical modes the scattering comes from few of the vectors, and is the least sure. Warming fills the low modes, but its thermal factor also weakens every one-phonon line, so the warm spectrum can lie under the cold one at high energies.

| Energy (meV) | 20 K, Q 0 to 2 | 20 K, Q 2 to 4 | 20 K, Q 4 to 6 | 20 K, Q 6 to 8 | 20 K, Q 8 to 10 | 300 K, Q 2 to 10 |
| --- | --- | --- | --- | --- | --- | --- |
| 0.0 to 2.6 | 0.0 | 14.6 | 9.6 | 5.7 | 17.3 | 92.9 |
| 2.6 to 5.2 | 1.2 | 7.2 | 25.8 | 48.8 | 41.1 | 135.2 |
| 5.2 to 7.8 | 3.1 | 18.8 | 53.6 | 104.2 | 133.1 | 226.9 |
| 7.8 to 10.3 | 2.7 | 18.6 | 49.1 | 91.3 | 134.8 | 176.0 |
| 10.3 to 12.9 | 2.8 | 20.6 | 56.6 | 90.6 | 144.1 | 149.7 |
| 12.9 to 15.5 | 4.4 | 32.2 | 79.2 | 147.5 | 197.6 | 182.2 |
| 15.5 to 18.1 | 3.7 | 27.4 | 67.2 | 124.3 | 174.1 | 139.7 |
| 18.1 to 20.7 | 3.7 | 25.6 | 62.7 | 120.4 | 168.3 | 123.4 |
| 20.7 to 23.3 | 3.4 | 23.2 | 59.5 | 105.1 | 149.9 | 103.3 |
| 23.3 to 25.9 | 3.5 | 18.8 | 49.7 | 93.3 | 131.3 | 84.0 |
| 25.9 to 28.4 | 4.6 | 25.2 | 67.9 | 128.2 | 170.4 | 106.0 |
| 28.4 to 31.0 | 5.4 | 32.8 | 79.9 | 151.1 | 221.5 | 129.3 |
| 31.0 to 33.6 | 4.4 | 22.5 | 62.4 | 123.2 | 159.4 | 96.3 |
| 33.6 to 36.2 | 4.1 | 20.0 | 57.7 | 104.7 | 134.5 | 79.9 |
| 36.2 to 38.8 | 4.1 | 25.1 | 71.0 | 123.2 | 173.8 | 97.9 |
| 38.8 to 41.4 | 2.3 | 14.3 | 35.9 | 69.1 | 93.8 | 51.8 |
| 41.4 to 43.9 | 2.1 | 9.9 | 28.3 | 49.8 | 77.7 | 38.8 |
| 43.9 to 46.5 | 1.2 | 9.0 | 22.1 | 40.4 | 60.4 | 30.5 |
| 46.5 to 49.1 | 0.7 | 4.7 | 12.6 | 22.8 | 28.2 | 15.9 |
| 49.1 to 51.7 | 1.9 | 10.6 | 28.6 | 56.8 | 74.6 | 38.8 |
| 51.7 to 54.3 | 0.6 | 3.4 | 9.6 | 17.9 | 24.0 | 12.6 |
| 54.3 to 56.9 | 0.7 | 3.8 | 10.6 | 19.8 | 25.8 | 13.9 |
| 56.9 to 59.5 | 1.0 | 5.2 | 14.9 | 24.5 | 34.2 | 18.1 |
| 59.5 to 62.0 | 0.4 | 3.0 | 7.0 | 11.6 | 19.7 | 9.3 |
| 62.0 to 64.6 | 0.6 | 3.4 | 8.9 | 16.4 | 23.3 | 11.5 |
| 64.6 to 67.2 | 0.5 | 2.9 | 8.6 | 14.3 | 20.8 | 10.3 |
| 67.2 to 69.8 | 0.4 | 2.1 | 4.6 | 9.0 | 13.2 | 6.4 |
| 69.8 to 72.4 | 0.6 | 2.7 | 6.6 | 12.5 | 17.0 | 8.6 |
| 72.4 to 75.0 | 0.6 | 2.3 | 6.1 | 11.9 | 18.2 | 8.4 |
| 75.0 to 77.6 | 0.6 | 2.2 | 6.2 | 11.8 | 19.0 | 8.5 |
| 77.6 to 80.1 | 0.2 | 0.7 | 2.1 | 3.8 | 4.6 | 2.5 |
| 80.1 to 82.7 | 0.0 | 2.7 | 10.5 | 15.1 | 24.8 | 10.6 |
| 82.7 to 85.3 | 0.3 | 11.2 | 37.4 | 61.2 | 93.3 | 41.4 |
| 85.3 to 87.9 | 0.6 | 3.9 | 18.5 | 27.1 | 36.7 | 15.3 |
| 87.9 to 90.5 | 0.6 | 2.4 | 13.3 | 19.7 | 26.6 | 10.4 |
| 106.0 to 108.6 | 0.2 | 5.1 | 14.7 | 24.1 | 38.0 | 14.1 |
| 134.4 to 137.0 | 0.7 | 2.0 | 7.5 | 11.6 | 16.1 | 6.2 |
| 137.0 to 139.6 | 0.0 | 0.1 | 0.4 | 0.5 | 0.6 | 0.3 |
| 162.9 to 165.5 | 0.8 | 2.9 | 8.5 | 15.8 | 25.3 | 10.5 |
| 165.5 to 168.0 | 0.8 | 2.8 | 8.7 | 16.0 | 23.3 | 10.5 |
| 170.6 to 173.2 | 0.1 | 1.5 | 2.4 | 4.2 | 7.4 | 2.9 |
| 173.2 to 175.8 | 0.1 | 1.8 | 2.3 | 5.8 | 8.1 | 3.3 |
| 175.8 to 178.4 | 0.1 | 1.6 | 2.2 | 4.8 | 9.5 | 3.3 |
| 178.4 to 181.0 | 0.0 | 0.1 | 0.1 | 0.2 | 0.6 | 0.2 |
| 183.6 to 186.1 | 0.2 | 2.9 | 4.0 | 8.9 | 14.0 | 5.2 |
| 186.1 to 188.7 | 0.1 | 1.9 | 2.3 | 5.7 | 9.3 | 3.3 |
| 250.8 to 253.4 | 0.0 | 0.4 | 0.5 | 0.7 | 1.6 | 0.7 |
| 253.4 to 255.9 | 0.1 | 1.6 | 1.9 | 2.4 | 7.6 | 2.8 |
| 255.9 to 258.5 | 0.1 | 1.4 | 1.6 | 2.9 | 7.0 | 2.7 |
| 258.5 to 261.1 | 0.1 | 1.2 | 1.4 | 1.9 | 6.6 | 2.3 |
| 261.1 to 263.7 | 0.0 | 0.6 | 0.8 | 1.5 | 3.9 | 1.4 |
| 263.7 to 266.3 | 0.0 | 0.3 | 0.5 | 0.6 | 1.6 | 0.6 |
| 266.3 to 268.9 | 0.0 | 0.2 | 0.1 | 0.2 | 0.6 | 0.2 |

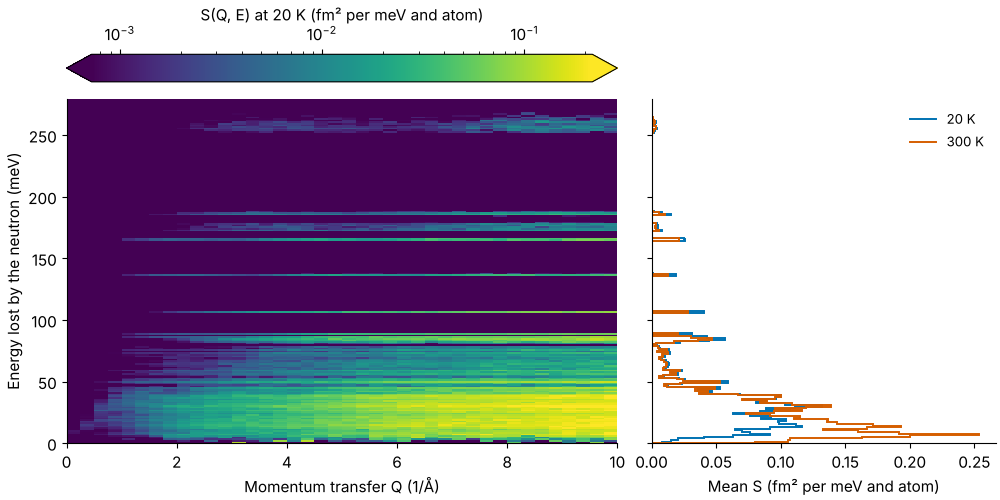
The coherent one-phonon scattering by a powder of S1 at 20 K (left, on a logarithmic scale), and its mean over Q from 2 to 10 1/Å at two temperatures (right). The speckle comes from sampling 100 vectors in each shell of Q.

These are the peaks of the mean spectrum at 20 K. A peak is a bin, 1.29 meV wide, that stands over three combined standard errors above the dip between it and any higher one. The search starts after the first bin that lies wholly above 0.1 THz, and at most the ten highest are listed.

| Energy (meV) | THz | S (fm² per meV and atom) | Standard error of S over ten batches of directions |
| --- | --- | --- | --- |
| 7.1 | 1.72 | 0.0919 | ±0.0047 |
| 13.6 | 3.28 | 0.1167 | ±0.0035 |
| 26.5 | 6.41 | 0.1070 | ±0.0023 |
| 30.4 | 7.35 | 0.1316 | ±0.0024 |
| 38.1 | 9.22 | 0.1005 | ±0.0011 |
| 42.0 | 10.16 | 0.0465 | ±0.0020 |
| 44.6 | 10.78 | 0.0533 | ±0.0018 |
| 49.8 | 12.03 | 0.0591 | ±0.0009 |
| 84.7 | 20.47 | 0.0568 | ±0.0017 |
| 106.6 | 25.79 | 0.0410 | ±0.0010 |

### Limits

As a test, six supercells were drawn from the harmonic phonons' own distribution of displacements, with zero-point motion. This is the rms force that the harmonic constants miss in them, as a share of the whole, at the first of 100, 300 and 600 K where it passes 40%. The test's supercell is smaller than the phonons', and has harmonic constants of its own. A large share need not shift an element's mean frequency much.

| T (K) | All atoms of S1 | C | N | O | Mn | Y |
| --- | --- | --- | --- | --- | --- | --- |
| 600 | 34% | 26% | 36% | 40% | 48% | 33% |

The bars cover the sampling alone. Incoherent scattering, absorption, scattering by several phonons and the modes' widths are left out, as is which Q and E an instrument can reach. For Mn in S1 48% of the rms force isn't harmonic at 600 K, so that element's motion is rough from there. No separate long-range electric term is added to the phonons, so the splitting of longitudinal from transverse optical modes is missing at Γ and rough near it. The potential has no spins, and magnetic scattering is left out.

## Powder patterns and thermal motion of polymorph S1

DFT here is VASP in r²SCAN+rVV10.

The phonons here are calculated in the learned interatomic potential that was used for the structure search.

A powder pattern is how a laboratory would recognise the phase. The lines' places follow from the cell by Bragg's law, λ = 2d sin θ, and their strengths from the structure factor F = Σ f·exp(−2π² g·U·g)·exp(2πi g·r), summed over the atoms. Here g is the reciprocal vector of length 1/d, r an atom's place, U its tensor of mean square displacements, and f its scattering strength. For X-rays f starts at the atomic number and falls with sin θ/λ, and for neutrons it's a fixed length, which doesn't grow with the atomic number. Both come from standard tables for neutral, natural atoms. The wavelength is set to λ = 1.5406 Å (copper Kα₁) throughout.

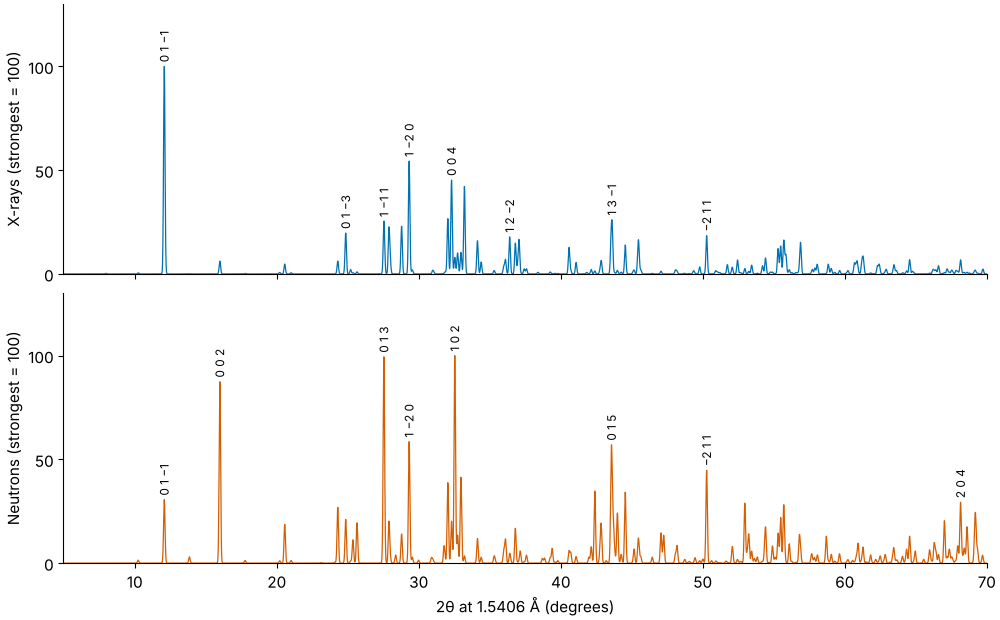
The calculated powder pattern of S1, for X-rays (top) and neutrons (bottom). Lines are given a full width of 0.12°, and some strong peaks are labelled, in the conventional cell of S1, by the reflection that adds the most at their top.

### Polymorph S1

DFT's static cell, in P-1, has a = 3.614, b = 8.838 and c = 11.285 Å, with α = 96.2°, β = 98.8° and γ = 101.0°. The thermal strain comes from the learned potential's phonons in twelve strained cells. To first order it is the elastic compliance times Σ E·γ/V, where E is a mode's energy with its zero-point part, γ its Grüneisen tensor and V the volume. At 300 K that gives 0.37%, 0.34% and 0.32% along a, b and c. The cell then has a = 3.628, b = 8.869 and c = 11.321 Å, with α = 96.1°, β = 98.9° and γ = 100.6°, which is 1.2% larger in volume. The fractional coordinates are left as DFT's.

#### Thermal motion

An atom of mass m has U = Σ E·e·e*/(m·ω²), averaged over the mesh's wave vectors and summed over the branches, where E is a mode's energy with its zero-point part and e the atom's part of its eigenvector. These come from the learned potential's harmonic phonons, on a mesh of 16×6×6. A finite mesh misses a little of the longest waves' motion. At 300 K the distinct sites have the following, in Å², with B = 8π²U for the mean.

| Element and Wyckoff letter | x | y | z | Least U | Middle | Greatest | Mean U | B |
| --- | --- | --- | --- | --- | --- | --- | --- | --- |
| C i | 0.5580 | 0.2221 | 0.7556 | 0.0053 | 0.0073 | 0.0148 | 0.0091 | 0.72 |
| C b | 0.0000 | 0.0000 | 0.5000 | 0.0041 | 0.0071 | 0.0078 | 0.0064 | 0.50 |
| C c | 0.0000 | 0.5000 | 0.0000 | 0.0046 | 0.0074 | 0.0088 | 0.0069 | 0.55 |
| N i | 0.0624 | 0.1232 | 0.4592 | 0.0043 | 0.0093 | 0.0099 | 0.0079 | 0.62 |
| N i | 0.0109 | 0.6098 | 0.9423 | 0.0049 | 0.0088 | 0.0121 | 0.0086 | 0.68 |
| O i | 0.6901 | 0.3248 | 0.6909 | 0.0053 | 0.0107 | 0.0263 | 0.0141 | 1.11 |
| O i | 0.4948 | 0.2631 | 0.2517 | 0.0073 | 0.0093 | 0.0122 | 0.0096 | 0.76 |
| O i | 0.1788 | 0.4347 | 0.4241 | 0.0053 | 0.0059 | 0.0066 | 0.0059 | 0.47 |
| O i | 0.5664 | 0.0773 | 0.7233 | 0.0074 | 0.0150 | 0.0165 | 0.0130 | 1.03 |
| O i | 0.4109 | 0.2612 | 0.8466 | 0.0069 | 0.0129 | 0.0259 | 0.0152 | 1.20 |
| O i | 0.8313 | 0.0580 | 0.0844 | 0.0058 | 0.0059 | 0.0065 | 0.0061 | 0.48 |
| Mn i | 0.9941 | 0.9339 | 0.7373 | 0.0052 | 0.0093 | 0.0252 | 0.0132 | 1.05 |
| Mn i | 0.8966 | 0.5786 | 0.7541 | 0.0050 | 0.0094 | 0.0149 | 0.0098 | 0.77 |
| Y i | 0.6537 | 0.3219 | 0.4760 | 0.0038 | 0.0044 | 0.0081 | 0.0054 | 0.43 |
| Y i | 0.3718 | 0.1804 | 0.0350 | 0.0044 | 0.0046 | 0.0062 | 0.0051 | 0.40 |

| T (K) | Mean U of C | Mean U of N | Mean U of O | Mean U of Mn | Mean U of Y |
| --- | --- | --- | --- | --- | --- |
| 0 | 0.0030 | 0.0036 | 0.0037 | 0.0024 | 0.0013 |
| 100 | 0.0040 | 0.0043 | 0.0050 | 0.0044 | 0.0021 |
| 200 | 0.0058 | 0.0061 | 0.0077 | 0.0079 | 0.0036 |
| 300 | 0.0079 | 0.0082 | 0.0107 | 0.0115 | 0.0052 |
| 400 | 0.0101 | 0.0105 | 0.0138 | 0.0152 | 0.0069 |
| 600 | 0.0145 | 0.0152 | 0.0202 | 0.0227 | 0.0103 |
| 900 | 0.0214 | 0.0225 | 0.0299 | 0.0339 | 0.0154 |

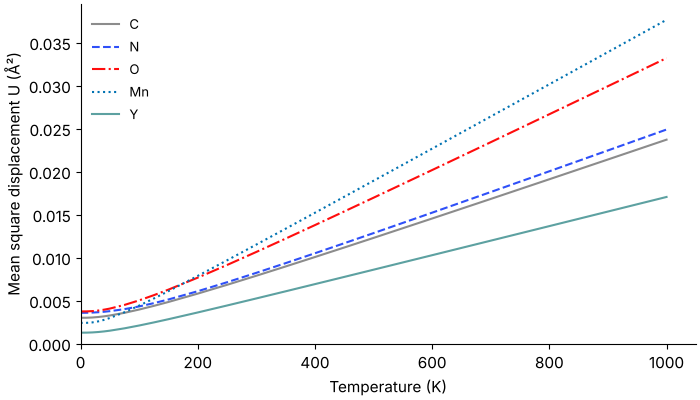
The harmonic mean square displacement along one direction in S1, averaged over directions and over each element's atoms. What remains at 0 K is zero-point motion.

#### The strongest X-ray line, worked through

For 0 1 −1, d = 7.3211 Å, so 2θ = 12.08° and sin θ/λ = 0.0683 per Å. Each element's sum is over its atoms in the calculated cell of 28, and holds their phases and thermal factors.

| Element | f (electrons) | Sum, real part | Imaginary part |
| --- | --- | --- | --- |
| C | 5.55 | −3.948 | 0.000 |
| N | 6.60 | −2.017 | 0.000 |
| O | 7.63 | 1.693 | 0.000 |
| Mn | 23.74 | 1.555 | 0.000 |
| Y | 37.00 | 2.351 | 0.000 |

Adding f times each sum gives |F| = 101.6 electrons. The line's strength is |F|² times the number of equivalent reflections, 2, times the Lorentz and polarisation factor (1 + cos²2θ)/(sin²θ·cos θ) = 177.7. Neutrons have the same form without the factor 1 + cos²2θ.

#### Lines

From 2θ = 3.1° to 70°, 196 distinct reflections reach 1% of the strongest for X-rays or for neutrons. These are the 150 strongest. Reflections that overlap are listed apart.

| h k l | d (Å) | 2θ (°) | Equivalents | X-ray F (electrons) | X-ray strength (strongest = 100) | Neutron F (fm) | Neutron strength (strongest = 100) |
| --- | --- | --- | --- | --- | --- | --- | --- |
| 0 1 −1 | 7.3211 | 12.08 | 2 | 101.6 | 100.0 | 22.9 | 30.8 |
| 0 1 1 | 6.3905 | 13.85 | 2 | 3.6 | 0.1 | 8.3 | 3.1 |
| 0 0 2 | 5.5375 | 15.99 | 2 | 33.6 | 6.2 | 51.1 | 88.2 |
| 0 2 0 | 4.3163 | 20.56 | 2 | 38.1 | 4.8 | 30.2 | 18.8 |
| 0 2 −2 | 3.6605 | 24.30 | 2 | 51.9 | 6.2 | 42.5 | 27.0 |
| 0 1 −3 | 3.5794 | 24.86 | 2 | 94.6 | 19.7 | 38.5 | 21.2 |
| 1 0 −1 | 3.5315 | 25.20 | 2 | 31.6 | 2.1 | 8.5 | 1.0 |
| 1 −1 0 | 3.5098 | 25.36 | 2 | 2.1 | 0.0 | 19.7 | 5.4 |
| 1 0 0 | 3.5086 | 25.37 | 2 | 16.3 | 0.6 | 20.9 | 6.0 |
| −1 1 1 | 3.4702 | 25.65 | 2 | 22.1 | 1.0 | 38.1 | 19.6 |
| 1 0 −2 | 3.2370 | 27.53 | 2 | 78.5 | 10.9 | 54.8 | 35.4 |
| 0 1 3 | 3.2353 | 27.55 | 2 | 5.7 | 0.1 | 74.7 | 65.7 |
| 1 −1 1 | 3.2339 | 27.56 | 2 | 93.1 | 15.3 | 2.5 | 0.1 |
| 0 2 2 | 3.1953 | 27.90 | 2 | 112.4 | 21.8 | 41.7 | 20.0 |
| 1 0 1 | 3.1848 | 27.99 | 2 | 53.1 | 4.8 | 13.9 | 2.2 |
| −1 1 2 | 3.1433 | 28.37 | 2 | 5.2 | 0.0 | 18.9 | 4.0 |
| 1 1 −1 | 3.0984 | 28.79 | 2 | 119.3 | 22.9 | 36.1 | 14.1 |
| 1 −2 0 | 3.0435 | 29.32 | 2 | 187.4 | 54.4 | 75.1 | 58.9 |
| 0 2 −3 | 3.0211 | 29.54 | 2 | 35.7 | 1.9 | 16.8 | 2.9 |
| 1 −2 1 | 2.8929 | 30.88 | 2 | 3.8 | 0.0 | 15.6 | 2.3 |
| 1 −1 2 | 2.8131 | 31.78 | 2 | 12.0 | 0.2 | 30.3 | 8.2 |
| 1 1 1 | 2.7907 | 32.05 | 2 | 144.2 | 26.6 | 66.5 | 39.1 |
| 0 0 4 | 2.7687 | 32.31 | 2 | 189.7 | 45.3 | 48.3 | 20.4 |
| 1 0 2 | 2.7498 | 32.54 | 2 | 79.2 | 7.8 | 107.8 | 100.0 |
| −1 2 2 | 2.7336 | 32.73 | 2 | 90.9 | 10.1 | 39.9 | 13.6 |
| −1 1 3 | 2.7148 | 32.97 | 2 | 92.6 | 10.3 | 69.9 | 40.9 |
| 0 3 1 | 2.6952 | 33.21 | 2 | 188.7 | 42.2 | 20.7 | 3.5 |
| 1 1 −3 | 2.6248 | 34.13 | 2 | 119.7 | 16.0 | 39.0 | 12.0 |
| 1 −2 2 | 2.6054 | 34.39 | 2 | 72.5 | 5.8 | 19.2 | 2.9 |
| 1 2 −1 | 2.5401 | 35.31 | 2 | 39.6 | 1.6 | 20.2 | 3.0 |
| 0 2 −4 | 2.4937 | 35.99 | 2 | 58.8 | 3.4 | 29.3 | 6.1 |
| 1 2 0 | 2.4856 | 36.11 | 2 | 79.1 | 6.2 | 38.9 | 10.7 |
| 1 2 −2 | 2.4663 | 36.40 | 2 | 135.8 | 17.9 | 24.5 | 4.2 |
| 0 3 −3 | 2.4404 | 36.80 | 2 | 125.1 | 14.8 | 49.7 | 16.9 |
| −1 3 1 | 2.4306 | 36.95 | 2 | 59.7 | 3.3 | 8.4 | 0.5 |
| 1 −3 1 | 2.4240 | 37.06 | 2 | 131.1 | 16.0 | 5.8 | 0.2 |
| 0 3 2 | 2.4192 | 37.13 | 2 | 23.6 | 0.5 | 25.7 | 4.4 |
| 1 −1 3 | 2.4013 | 37.42 | 2 | 51.6 | 2.4 | 10.6 | 0.7 |
| 1 0 −4 | 2.3914 | 37.58 | 2 | 52.8 | 2.5 | 24.3 | 3.9 |
| 1 2 1 | 2.3246 | 38.70 | 2 | 4.5 | 0.0 | 19.0 | 2.3 |
| −1 1 4 | 2.3158 | 38.86 | 2 | 3.5 | 0.0 | 19.9 | 2.4 |
| 1 2 −3 | 2.2933 | 39.25 | 2 | 34.1 | 1.0 | 21.0 | 2.7 |
| 1 −2 3 | 2.2854 | 39.39 | 2 | 11.3 | 0.1 | 34.2 | 7.1 |
| 0 1 −5 | 2.2213 | 40.58 | 2 | 129.2 | 12.7 | 31.9 | 5.8 |
| 0 0 5 | 2.2150 | 40.70 | 2 | 45.6 | 1.6 | 29.4 | 4.9 |
| 0 2 4 | 2.1956 | 41.08 | 2 | 86.2 | 5.5 | 23.8 | 3.2 |
| 0 3 −4 | 2.1504 | 41.98 | 2 | 4.9 | 0.0 | 22.9 | 2.8 |
| 1 1 3 | 2.1424 | 42.14 | 2 | 55.8 | 2.2 | 38.5 | 8.0 |
| 0 3 3 | 2.1302 | 42.40 | 2 | 45.7 | 1.4 | 81.2 | 35.0 |
| 0 4 −2 | 2.1129 | 42.76 | 2 | 48.9 | 1.6 | 29.3 | 4.5 |
| 1 2 2 | 2.1103 | 42.82 | 2 | 21.4 | 0.3 | 33.7 | 5.9 |
| −1 2 4 | 2.1086 | 42.85 | 2 | 93.2 | 5.9 | 50.0 | 13.0 |
| 0 1 5 | 2.0770 | 43.54 | 2 | 145.3 | 13.7 | 73.5 | 27.4 |
| 1 2 −4 | 2.0753 | 43.58 | 2 | 49.7 | 1.6 | 67.1 | 22.8 |
| 1 3 −1 | 2.0733 | 43.62 | 2 | 172.6 | 19.3 | 61.4 | 19.1 |
| −1 3 3 | 2.0691 | 43.71 | 2 | 29.9 | 0.6 | 55.3 | 15.4 |
| 0 4 1 | 2.0650 | 43.81 | 2 | 27.2 | 0.5 | 26.6 | 3.6 |
| 1 −3 3 | 2.0570 | 43.98 | 2 | 50.6 | 1.6 | 68.2 | 23.2 |
| 1 3 −2 | 2.0449 | 44.26 | 2 | 6.0 | 0.0 | 24.1 | 2.9 |
| 1 −4 0 | 2.0326 | 44.54 | 2 | 149.9 | 13.9 | 84.0 | 34.4 |
| 1 0 4 | 2.0060 | 45.16 | 2 | 51.7 | 1.6 | 37.6 | 6.7 |
| 1 1 −5 | 1.9946 | 45.44 | 2 | 117.1 | 8.1 | 36.1 | 6.1 |
| 1 −2 4 | 1.9924 | 45.49 | 2 | 133.6 | 10.5 | 40.3 | 7.6 |
| −1 1 5 | 1.9859 | 45.64 | 2 | 53.3 | 1.7 | 21.4 | 2.1 |
| 1 3 −3 | 1.9538 | 46.44 | 2 | 22.3 | 0.3 | 25.4 | 2.9 |
| 1 3 1 | 1.9297 | 47.05 | 2 | 48.9 | 1.3 | 57.3 | 14.6 |
| 0 4 2 | 1.9223 | 47.25 | 2 | 4.4 | 0.0 | 54.9 | 13.3 |
| −1 4 2 | 1.8913 | 48.07 | 2 | 57.4 | 1.7 | 31.3 | 4.2 |
| 0 3 −5 | 1.8869 | 48.19 | 2 | 44.3 | 1.0 | 44.3 | 8.3 |
| −1 2 5 | 1.8414 | 49.46 | 2 | 20.4 | 0.2 | 25.5 | 2.6 |
| 0 4 −4 | 1.8303 | 49.78 | 2 | 83.9 | 3.4 | 17.3 | 1.2 |
| 1 3 −4 | 1.8224 | 50.01 | 2 | 6.3 | 0.0 | 22.3 | 2.0 |
| −2 1 1 | 1.8135 | 50.27 | 2 | 198.1 | 18.5 | 106.6 | 45.1 |
| 2 0 −2 | 1.7657 | 51.73 | 2 | 100.6 | 4.5 | 9.3 | 0.3 |
| 2 −2 0 | 1.7549 | 52.07 | 2 | 75.4 | 2.5 | 20.0 | 1.5 |
| 2 0 0 | 1.7543 | 52.09 | 2 | 37.3 | 0.6 | 39.2 | 5.8 |
| 0 5 −1 | 1.7433 | 52.45 | 2 | 122.5 | 6.4 | 19.9 | 1.5 |
| 2 −1 1 | 1.7276 | 52.96 | 2 | 78.9 | 2.6 | 88.9 | 28.8 |
| −1 1 6 | 1.7227 | 53.12 | 2 | 6.6 | 0.0 | 32.1 | 3.7 |
| −2 1 3 | 1.7193 | 53.24 | 2 | 54.7 | 1.2 | 61.6 | 13.7 |
| 1 4 −2 | 1.7131 | 53.44 | 2 | 102.0 | 4.3 | 40.3 | 5.8 |
| 2 0 −3 | 1.7072 | 53.64 | 2 | 10.8 | 0.0 | 25.3 | 2.3 |
| 2 −2 1 | 1.7014 | 53.84 | 2 | 29.4 | 0.3 | 29.1 | 3.0 |
| 1 4 0 | 1.6907 | 54.21 | 2 | 96.1 | 3.7 | 10.9 | 0.4 |
| 2 0 1 | 1.6867 | 54.35 | 2 | 1.1 | 0.0 | 36.6 | 4.7 |
| 1 −5 1 | 1.6852 | 54.40 | 2 | 75.1 | 2.2 | 24.3 | 2.1 |
| 1 2 4 | 1.6844 | 54.43 | 2 | 111.4 | 4.9 | 63.2 | 13.9 |
| 0 5 1 | 1.6709 | 54.91 | 2 | 48.2 | 0.9 | 49.3 | 8.4 |
| −1 5 1 | 1.6601 | 55.29 | 2 | 131.3 | 6.5 | 32.9 | 3.7 |
| −1 3 5 | 1.6595 | 55.31 | 2 | 124.1 | 5.8 | 56.2 | 10.7 |
| 1 2 −6 | 1.6548 | 55.48 | 2 | 186.0 | 13.0 | 77.0 | 20.0 |
| 1 −3 5 | 1.6491 | 55.69 | 2 | 184.6 | 12.7 | 82.5 | 22.9 |
| 0 3 5 | 1.6478 | 55.74 | 2 | 117.2 | 5.1 | 49.2 | 8.1 |
| 1 3 3 | 1.6448 | 55.85 | 2 | 154.4 | 8.8 | 8.2 | 0.2 |
| 1 1 5 | 1.6384 | 56.09 | 2 | 75.1 | 2.1 | 53.1 | 9.4 |
| −1 2 6 | 1.6196 | 56.80 | 2 | 62.3 | 1.4 | 57.7 | 10.8 |
| 2 0 −4 | 1.6185 | 56.84 | 2 | 54.6 | 1.1 | 30.0 | 2.9 |
| 0 2 6 | 1.6176 | 56.87 | 2 | 111.2 | 4.4 | 8.6 | 0.2 |
| −1 4 4 | 1.6173 | 56.89 | 2 | 142.9 | 7.3 | 26.6 | 2.3 |
| 2 −2 2 | 1.6169 | 56.90 | 2 | 77.6 | 2.1 | 1.6 | 0.0 |
| 0 4 4 | 1.5976 | 57.65 | 2 | 27.3 | 0.3 | 33.7 | 3.6 |
| 2 0 2 | 1.5924 | 57.86 | 2 | 21.1 | 0.2 | 28.3 | 2.5 |
| 2 1 1 | 1.5915 | 57.89 | 2 | 88.9 | 2.7 | 8.7 | 0.2 |
| 1 4 −4 | 1.5874 | 58.06 | 2 | 116.6 | 4.6 | 27.6 | 2.4 |
| −2 2 4 | 1.5717 | 58.70 | 2 | 24.9 | 0.2 | 64.9 | 13.0 |
| 1 −5 3 | 1.5683 | 58.84 | 2 | 119.5 | 4.7 | 19.1 | 1.1 |
| −2 3 3 | 1.5632 | 59.05 | 2 | 90.3 | 2.7 | 37.3 | 4.3 |
| 2 2 −2 | 1.5492 | 59.63 | 2 | 44.6 | 0.6 | 25.5 | 2.0 |
| 1 0 6 | 1.5250 | 60.68 | 2 | 127.5 | 5.0 | 12.9 | 0.5 |
| 2 −1 3 | 1.5228 | 60.78 | 2 | 90.4 | 2.5 | 14.1 | 0.6 |
| 2 −4 0 | 1.5217 | 60.82 | 2 | 70.1 | 1.5 | 30.0 | 2.6 |
| 2 2 0 | 1.5205 | 60.87 | 2 | 120.8 | 4.5 | 0.4 | 0.0 |
| 2 2 −3 | 1.5194 | 60.93 | 2 | 12.9 | 0.1 | 27.6 | 2.2 |
| 0 1 7 | 1.5191 | 60.94 | 2 | 31.3 | 0.3 | 49.6 | 7.2 |
| −1 1 7 | 1.5133 | 61.20 | 2 | 129.6 | 5.1 | 3.6 | 0.0 |
| −2 1 5 | 1.5114 | 61.28 | 2 | 138.3 | 5.7 | 50.5 | 7.4 |
| 0 4 −6 | 1.5105 | 61.32 | 2 | 81.0 | 2.0 | 1.0 | 0.0 |
| 1 3 4 | 1.4996 | 61.82 | 2 | 40.1 | 0.5 | 37.4 | 4.0 |
| −2 4 2 | 1.4892 | 62.30 | 2 | 114.2 | 3.8 | 9.6 | 0.3 |
| 0 5 3 | 1.4865 | 62.42 | 2 | 119.5 | 4.1 | 10.0 | 0.3 |
| 2 0 3 | 1.4849 | 62.50 | 2 | 40.5 | 0.5 | 34.3 | 3.3 |
| −1 4 5 | 1.4774 | 62.85 | 2 | 2.3 | 0.0 | 35.5 | 3.5 |
| 0 3 −7 | 1.4759 | 62.92 | 2 | 84.1 | 2.0 | 1.4 | 0.0 |
| 2 2 1 | 1.4666 | 63.37 | 2 | 30.0 | 0.3 | 27.8 | 2.1 |
| 2 2 −4 | 1.4649 | 63.45 | 2 | 108.8 | 3.3 | 47.2 | 6.1 |
| 2 −4 2 | 1.4465 | 64.35 | 2 | 73.3 | 1.5 | 49.2 | 6.5 |
| 0 6 −2 | 1.4423 | 64.56 | 2 | 160.4 | 6.9 | 69.8 | 13.1 |
| 1 4 3 | 1.4347 | 64.95 | 2 | 0.6 | 0.0 | 30.8 | 2.5 |
| 1 5 −3 | 1.4342 | 64.97 | 2 | 9.1 | 0.0 | 35.6 | 3.4 |
| 1 −6 2 | 1.4149 | 65.97 | 2 | 29.6 | 0.2 | 49.6 | 6.4 |
| 2 −1 4 | 1.4088 | 66.29 | 2 | 71.4 | 1.3 | 49.3 | 6.3 |
| 0 6 −3 | 1.4086 | 66.30 | 2 | 3.0 | 0.0 | 34.6 | 3.1 |
| 2 −2 4 | 1.4065 | 66.41 | 2 | 85.9 | 1.9 | 44.4 | 5.1 |
| 2 0 −6 | 1.4030 | 66.60 | 2 | 119.8 | 3.6 | 39.9 | 4.1 |
| 2 2 2 | 1.3954 | 67.01 | 2 | 50.7 | 0.6 | 89.8 | 20.6 |
| 1 4 −6 | 1.3892 | 67.35 | 2 | 54.3 | 0.7 | 43.2 | 4.7 |
| 2 3 −3 | 1.3888 | 67.37 | 2 | 23.7 | 0.1 | 29.5 | 2.2 |
| 1 −5 5 | 1.3784 | 67.95 | 2 | 48.9 | 0.6 | 52.6 | 6.9 |
| 0 2 −8 | 1.3751 | 68.13 | 2 | 84.0 | 1.7 | 42.7 | 4.5 |
| 2 0 4 | 1.3749 | 68.15 | 2 | 117.6 | 3.3 | 96.3 | 23.1 |
| 1 0 −8 | 1.3744 | 68.18 | 2 | 92.7 | 2.1 | 21.4 | 1.1 |
| −2 5 1 | 1.3736 | 68.22 | 2 | 27.8 | 0.2 | 32.3 | 2.6 |
| −1 6 2 | 1.3702 | 68.41 | 2 | 38.2 | 0.3 | 49.3 | 6.0 |
| −2 4 4 | 1.3668 | 68.61 | 2 | 59.3 | 0.8 | 83.0 | 17.0 |
| −2 2 6 | 1.3574 | 69.15 | 2 | 71.4 | 1.2 | 68.8 | 11.6 |
| 0 6 −4 | 1.3563 | 69.21 | 2 | 66.1 | 1.0 | 84.6 | 17.5 |
| 1 0 7 | 1.3544 | 69.33 | 2 | 20.0 | 0.1 | 38.1 | 3.5 |
| 1 2 6 | 1.3539 | 69.36 | 2 | 35.7 | 0.3 | 37.1 | 3.4 |
| −1 4 6 | 1.3481 | 69.70 | 2 | 19.6 | 0.1 | 37.8 | 3.4 |
| 0 6 2 | 1.3476 | 69.73 | 2 | 99.4 | 2.3 | 8.8 | 0.2 |

### Limits

As a test, six supercells were drawn from the harmonic phonons' own distribution of displacements, with zero-point motion. This is the rms force that the harmonic constants miss in them, as a share of the whole, at the first of 100, 300 and 600 K where it passes 40%. The test's supercell is smaller than the phonons', and has harmonic constants of its own. A large share need not shift an element's mean frequency much.

| T (K) | All atoms of S1 | C | N | O | Mn | Y |
| --- | --- | --- | --- | --- | --- | --- |
| 600 | 34% | 26% | 36% | 40% | 48% | 33% |

Texture, absorption, anomalous scattering and diffuse scattering are left out. The neutron pattern is the nuclei's alone, with no magnetic lines. For Mn in S1 48% of the rms force isn't harmonic at 600 K, so that element's motion is rough from there. No separate long-range electric term is added to the phonons, so the splitting of longitudinal from transverse optical modes is missing at Γ and rough near it. Fluorescence from Mn would raise the background at this wavelength (copper Kα₁).

## Local structure and the atoms' vibrations of polymorph S1

The phonons here are calculated in the learned interatomic potential that was used for the structure search.

Total scattering and X-ray absorption fine structure see distances between atoms, blurred by vibration. Neighbours tend to move together, so the blur is less than their separate motions would give. For two atoms joined by the unit vector d, the mean square relative displacement is σ² = d·U₁·d + d·U₂·d − 2⟨(d·u₁)(d·u₂)⟩, where U is an atom's own mean square displacement and the last term is summed over all the phonons with their phases.

### Polymorph S1

The phonons are the learned potential's, from a supercell of 2660 atoms and a mesh of 16×6×6 wave vectors. Distances are those of its static structure, with no thermal expansion.

#### Near contacts

Each row is a set of contacts that symmetry makes equal, in the first shell of its two elements. Two elements are listed if their shortest distance is within 1.25 times the larger of their nearest-neighbour distances. A shell ends at the widest gap in their distances that begins within 1.35 times the shortest. σ² is in Å². The last column is the share of the two atoms' separate motion at 300 K that their moving together removes.

| Pair | Length (Å) | In the primitive cell | σ² at 20 K | σ² at 100 K | σ² at 200 K | σ² at 300 K | σ² at 450 K | σ² at 600 K | Correlation |
| --- | --- | --- | --- | --- | --- | --- | --- | --- | --- |
| C–N | 1.223 | 2 | 0.0014 | 0.0014 | 0.0014 | 0.0014 | 0.0015 | 0.0015 | 83% |
| C–N | 1.225 | 2 | 0.0014 | 0.0014 | 0.0014 | 0.0014 | 0.0015 | 0.0015 | 85% |
| C–O | 1.268 | 2 | 0.0017 | 0.0017 | 0.0017 | 0.0018 | 0.0018 | 0.0019 | 91% |
| C–O | 1.292 | 2 | 0.0018 | 0.0018 | 0.0019 | 0.0019 | 0.0020 | 0.0021 | 83% |
| C–O | 1.295 | 2 | 0.0019 | 0.0019 | 0.0019 | 0.0019 | 0.0020 | 0.0021 | 89% |
| Mn–N | 2.112 | 2 | 0.0034 | 0.0035 | 0.0042 | 0.0051 | 0.0068 | 0.0087 | 59% |
| Mn–N | 2.218 | 2 | 0.0044 | 0.0047 | 0.0058 | 0.0074 | 0.0102 | 0.0132 | 50% |
| Y–N | 2.455 | 2 | 0.0036 | 0.0038 | 0.0047 | 0.0061 | 0.0083 | 0.0107 | 44% |
| Y–N | 2.491 | 2 | 0.0040 | 0.0043 | 0.0056 | 0.0072 | 0.0101 | 0.0130 | 42% |
| Y–N | 2.515 | 2 | 0.0043 | 0.0046 | 0.0062 | 0.0081 | 0.0114 | 0.0148 | 41% |
| Y–N | 2.567 | 2 | 0.0047 | 0.0052 | 0.0071 | 0.0095 | 0.0135 | 0.0175 | 33% |
| Mn–O | 1.993 | 2 | 0.0027 | 0.0028 | 0.0031 | 0.0037 | 0.0047 | 0.0059 | 67% |
| Mn–O | 2.015 | 2 | 0.0029 | 0.0030 | 0.0033 | 0.0039 | 0.0051 | 0.0064 | 66% |
| Mn–O | 2.190 | 2 | 0.0050 | 0.0057 | 0.0079 | 0.0106 | 0.0150 | 0.0196 | 52% |
| Mn–O | 2.222 | 2 | 0.0053 | 0.0069 | 0.0107 | 0.0150 | 0.0217 | 0.0285 | 61% |
| Mn–O | 2.225 | 2 | 0.0044 | 0.0050 | 0.0070 | 0.0094 | 0.0133 | 0.0174 | 52% |
| Mn–O | 2.235 | 2 | 0.0048 | 0.0054 | 0.0074 | 0.0099 | 0.0140 | 0.0183 | 56% |
| Mn–O | 2.287 | 2 | 0.0062 | 0.0078 | 0.0117 | 0.0164 | 0.0237 | 0.0312 | 14% |
| Mn–O | 2.328 | 2 | 0.0071 | 0.0097 | 0.0155 | 0.0220 | 0.0321 | 0.0424 | 8% |
| Mn–O | 2.656 | 2 | 0.0096 | 0.0182 | 0.0326 | 0.0476 | 0.0705 | 0.0936 | −30% |
| Y–O | 2.157 | 2 | 0.0026 | 0.0026 | 0.0029 | 0.0034 | 0.0044 | 0.0055 | 66% |
| Y–O | 2.169 | 2 | 0.0027 | 0.0027 | 0.0030 | 0.0036 | 0.0047 | 0.0059 | 69% |
| Y–O | 2.174 | 2 | 0.0027 | 0.0028 | 0.0031 | 0.0037 | 0.0049 | 0.0062 | 66% |
| Y–O | 2.215 | 2 | 0.0029 | 0.0030 | 0.0034 | 0.0041 | 0.0054 | 0.0069 | 60% |
| Y–O | 2.234 | 2 | 0.0030 | 0.0031 | 0.0036 | 0.0044 | 0.0059 | 0.0075 | 56% |
| Y–O | 2.295 | 2 | 0.0034 | 0.0036 | 0.0044 | 0.0056 | 0.0077 | 0.0098 | 49% |
| Y–O | 2.317 | 2 | 0.0032 | 0.0034 | 0.0044 | 0.0058 | 0.0080 | 0.0103 | 56% |
| Y–O | 2.396 | 2 | 0.0037 | 0.0041 | 0.0057 | 0.0075 | 0.0106 | 0.0138 | 53% |
| Y–O | 2.450 | 2 | 0.0047 | 0.0055 | 0.0077 | 0.0105 | 0.0149 | 0.0195 | 23% |
| Y–O | 2.531 | 2 | 0.0054 | 0.0069 | 0.0104 | 0.0145 | 0.0209 | 0.0275 | 8% |

Where a shell is narrow, a measurement sees its thermal σ² and the static variance of its lengths added together. By kind, and split at any gap of over 0.2 Å, these are:

| Pair | Contacts in the primitive cell | Mean length (Å) | Static variance (Å²) | Thermal σ² at 20 K (Å²) | At 300 K | Range of lengths (Å) | Range of σ² at 300 K |
| --- | --- | --- | --- | --- | --- | --- | --- |
| C–N | 4 | 1.224 | 0.0000 | 0.0014 | 0.0014 | 1.223 to 1.225 | 0.0014 to 0.0014 |
| C–O | 6 | 1.285 | 0.0001 | 0.0018 | 0.0018 | 1.268 to 1.295 | 0.0018 to 0.0019 |
| Mn–N | 4 | 2.165 | 0.0028 | 0.0039 | 0.0063 | 2.112 to 2.218 | 0.0051 to 0.0074 |
| Y–N | 8 | 2.507 | 0.0017 | 0.0042 | 0.0077 | 2.455 to 2.567 | 0.0061 to 0.0095 |
| Mn–O from 1.99 Å | 16 | 2.187 | 0.0128 | 0.0048 | 0.0114 | 1.993 to 2.328 | 0.0037 to 0.0220 |
| Mn–O from 2.66 Å | 2 | 2.656 | 0.0000 | 0.0096 | 0.0476 | 2.656 to 2.656 | 0.0476 to 0.0476 |
| Y–O | 20 | 2.294 | 0.0150 | 0.0034 | 0.0063 | 2.157 to 2.531 | 0.0034 to 0.0145 |

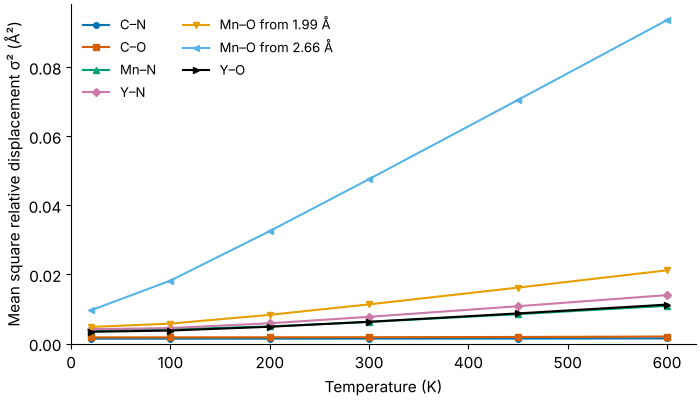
The mean σ² of each kind of near contact in S1. A stiff bond has a small value that rises slowly.

#### Pair distribution

Every pair within 13.5 Å adds a Gaussian of variance σ² at its distance. With ρᵢⱼ(r) the pairs of two elements per Å and per atom, each counted from both of its atoms, ρ the atoms per Å³ and w an element's weight, G(r) = Σ wᵢ·wⱼ·ρᵢⱼ(r)/(⟨w⟩²·r) − 4πr·ρ. Here ρ = 1/12.374. For X-rays w is taken as the atomic number, and for neutrons it is the natural element's scattering length in pymatgen's table. That length is negative for Mn, whose pairs with the other elements give negative peaks. At 300 K, in 1/Å²:

| r (Å) | X-rays | neutrons |
| --- | --- | --- |
| 1.20 | −0.69 | 3.94 |
| 1.30 | −0.62 | 3.10 |
| 1.40 | −1.40 | −1.28 |
| 1.50 | −1.52 | −1.52 |
| 1.60 | −1.62 | −1.62 |
| 1.70 | −1.73 | −1.73 |
| 1.80 | −1.82 | −1.83 |
| 1.90 | −1.67 | −2.14 |
| 2.00 | −0.83 | −2.96 |
| 2.10 | 0.56 | −1.96 |
| 2.20 | 2.99 | 1.20 |
| 2.30 | 1.25 | −0.35 |
| 2.40 | 0.26 | 0.91 |
| 2.50 | −0.14 | 1.60 |
| 2.60 | −1.20 | −0.04 |
| 2.70 | −2.00 | −1.14 |
| 2.80 | −2.01 | −1.20 |
| 2.90 | −1.63 | −0.61 |
| 3.00 | −1.51 | −0.23 |
| 3.10 | −1.61 | −0.46 |
| 3.20 | −0.68 | −0.57 |
| 3.30 | 2.13 | 0.40 |
| 3.40 | 4.48 | 1.45 |
| 3.50 | 6.68 | 2.15 |
| 3.60 | 6.47 | 2.52 |
| 3.70 | 1.75 | 0.83 |
| 3.80 | −0.69 | −0.32 |
| 3.90 | −1.58 | −0.87 |
| 4.00 | −1.56 | −1.04 |
| 4.10 | −1.04 | −0.27 |
| 4.20 | −0.63 | 0.99 |
| 4.30 | −0.41 | 1.93 |
| 4.40 | −0.33 | 2.27 |
| 4.50 | −1.21 | 1.25 |
| 4.60 | −2.17 | −0.56 |
| 4.70 | −2.04 | −1.34 |
| 4.80 | −1.42 | −1.59 |
| 4.90 | −0.29 | −1.62 |
| 5.00 | 0.72 | −1.50 |
| 5.10 | 0.64 | −1.05 |
| 5.20 | 0.03 | −0.48 |
| 5.30 | −0.59 | −0.89 |
| 5.40 | −0.77 | −1.40 |
| 5.50 | −0.60 | −1.37 |
| 5.60 | −0.36 | −1.20 |
| 5.70 | −0.57 | −0.92 |
| 5.80 | −1.19 | −0.01 |
| 5.90 | −0.51 | 1.23 |
| 6.00 | 0.86 | 1.44 |
| 6.10 | 2.05 | 0.73 |
| 6.20 | 1.29 | −0.46 |
| 6.30 | −0.85 | −1.27 |
| 6.40 | −1.96 | −0.82 |
| 6.50 | −1.90 | 0.01 |
| 6.60 | −0.17 | 0.90 |
| 6.70 | 2.55 | 2.25 |
| 6.80 | 3.20 | 2.99 |
| 6.90 | 1.86 | 2.37 |
| 7.00 | 0.67 | 1.14 |
| 7.10 | 0.42 | 0.65 |
| 7.20 | 0.67 | 0.93 |
| 7.30 | −0.27 | 0.69 |
| 7.40 | −0.75 | 0.27 |
| 7.50 | −0.95 | −0.12 |
| 7.60 | −0.99 | −0.55 |
| 7.70 | −0.94 | −0.95 |
| 7.80 | −1.36 | −1.80 |
| 7.90 | −1.97 | −2.88 |
| 8.00 | −2.36 | −3.47 |

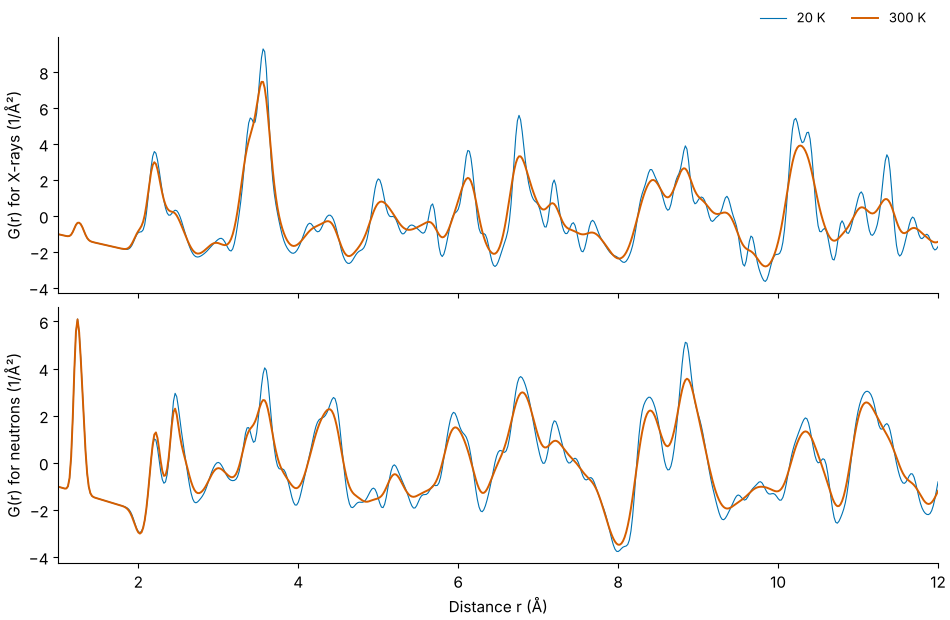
The reduced pair distribution function of S1 at 20 and 300 K, weighted for X-rays and for neutrons. The peaks' widths come from harmonic vibration alone, with no instrument's blur.

#### Kinetic energies and isotopes

An atom's kinetic energy K is half of its share of every mode's energy, and its mean force constant is its mass times its mean square angular frequency. K exceeds the classical 3kT/2 by an amount that, when hot, goes as the force constant over the mass, so among one element's sites the stiffest draws the heavy isotopes most. Modes too soft to count elsewhere are given their classical energy here. For a nominal isotope one unit heavier than the element's mean mass m, whether or not it has one, ln β = (K/kT − 3/2)/(m + 1), to first order in the mass. For the first site below at 300 K that is (99.714/25.852 − 1.5)/(12.01 + 1) = 181.16×10⁻³. Between two phases at equilibrium the difference of their 1000 ln β is the vibrational part of the fractionation, per thousand. In the heaviest elements the nucleus's size matters more.

| Element | Atoms | Nearest neighbour (Å) | K at 20 K (meV) | K at 300 K | K at 600 K | Force constant (N/m) | 1000 ln β at 300 K | At 600 K |
| --- | --- | --- | --- | --- | --- | --- | --- | --- |
| C | 2 | 1.268 | 93.892 | 99.714 | 117.853 | 893 | 181.16 | 59.90 |
| C | 1 | 1.223 | 81.245 | 89.980 | 113.785 | 890 | 152.22 | 53.85 |
| C | 1 | 1.225 | 80.682 | 89.584 | 113.447 | 879 | 151.05 | 53.35 |
| N | 2 | 1.223 | 55.450 | 68.304 | 96.963 | 513 | 76.11 | 25.01 |
| N | 2 | 1.225 | 55.117 | 68.168 | 96.821 | 508 | 75.75 | 24.83 |
| O | 2 | 1.292 | 45.994 | 61.214 | 91.219 | 382 | 51.05 | 15.55 |
| O | 2 | 2.190 | 29.023 | 46.311 | 81.476 | 101 | 17.14 | 4.46 |
| O | 2 | 1.993 | 45.695 | 56.122 | 86.919 | 244 | 39.47 | 10.65 |
| O | 2 | 1.295 | 45.323 | 60.456 | 90.690 | 366 | 49.33 | 14.94 |
| O | 2 | 1.268 | 45.807 | 61.737 | 91.822 | 405 | 52.24 | 16.23 |
| O | 2 | 2.015 | 42.400 | 53.894 | 85.644 | 210 | 34.40 | 9.20 |
| Mn | 2 | 2.015 | 16.115 | 41.704 | 79.069 | 134 | 2.02 | 0.52 |
| Mn | 2 | 1.993 | 17.487 | 42.186 | 79.325 | 156 | 2.36 | 0.61 |
| Y | 2 | 2.157 | 18.479 | 42.383 | 79.420 | 266 | 1.55 | 0.40 |
| Y | 2 | 2.174 | 18.059 | 42.139 | 79.289 | 247 | 1.45 | 0.37 |

### Limits

As a test, six supercells were drawn from the harmonic phonons' own distribution of displacements, with zero-point motion. This is the rms force that the harmonic constants miss in them, as a share of the whole, at the first of 100, 300 and 600 K where it passes 40%. The test's supercell is smaller than the phonons', and has harmonic constants of its own. A large share need not shift an element's mean frequency much.

| T (K) | All atoms of S1 | C | N | O | Mn | Y |
| --- | --- | --- | --- | --- | --- | --- |
| 600 | 34% | 26% | 36% | 40% | 48% | 33% |

The motion is harmonic, so the peaks are symmetric. These values have no error bar of their own. The potential has no spins, so magnetic order, its heat capacity and its coupling to the lattice are left out. For Mn in S1 48% of the rms force isn't harmonic at 600 K, so that element's motion is rough from there. No separate long-range electric term is added to the phonons, so the splitting of longitudinal from transverse optical modes is missing at Γ and rough near it.

## Optical properties of YMnCNO3 in polymorph S1

It is one ordered structure, in space group P-1.

#### Set-up

The cell has 28 atoms, and these vectors in Å, which fix the axes x, y and z and all fractional coordinates: a₁ = (3.6143, 0.0114, -0.0096); a₂ = (-1.7066, 8.6719, -0.0083); a₃ = (-1.6980, -1.5752, 11.0446). The ground state is that of r²SCAN+rVV10 in VASP, at 600 eV on a 5×2×2 mesh, with 212 valence electrons. A Hubbard U − J of 1.8 eV on the d shell of Mn is added, as calculated in VASP for this composition, chosen within the range tried to match HSE06's moment, and the structure is kept as it was relaxed, without a U and with the relaxation's own spins. The spins are in the lowest collinear order that was found for a cell of 28 atoms, with opposed sublattices.

```
       N       E                     dE             d eps       ncg     rms          rms(c)
DAV:   1     0.501047785489E+04    0.50105E+04   -0.10242E+05  7424   0.230E+03
DAV:   2     0.722321615384E+03   -0.42882E+04   -0.41399E+04  8720   0.113E+03
DAV:   3    -0.211379302785E+03   -0.93370E+03   -0.86432E+03 11520   0.581E+02
DAV:   4    -0.405106667255E+03   -0.19373E+03   -0.18225E+03 12600   0.319E+02
DAV:   5    -0.441794050324E+03   -0.36687E+02   -0.35689E+02 12640   0.158E+02
DAV:   6    -0.449616026014E+03   -0.78220E+01   -0.75904E+01 12664   0.562E+01    0.838E+01
DAV:   7    -0.350976089058E+03    0.98640E+02   -0.99244E+01 11128   0.104E+02    0.611E+01
DAV:   8    -0.344477541019E+03    0.64985E+01   -0.56793E+01 12288   0.569E+01    0.537E+01
DAV:   9    -0.344993597441E+03   -0.51606E+00   -0.17606E+01 12192   0.307E+01    0.400E+01
DAV:  10    -0.344946810294E+03    0.46787E-01   -0.44565E+00 11416   0.425E+01    0.117E+01
DAV:  11    -0.345142647679E+03   -0.19584E+00   -0.17163E+00 12104   0.922E+00    0.270E+00
DAV:  12    -0.345073167071E+03    0.69481E-01   -0.74888E-01 11936   0.143E+01    0.169E+00
DAV:  13    -0.345073112146E+03    0.54925E-04   -0.16019E-01 11696   0.369E+00    0.971E-01
DAV:  14    -0.345076008334E+03   -0.28962E-02   -0.58958E-02 11856   0.310E+00    0.846E-01
DAV:  15    -0.345075003879E+03    0.10045E-02   -0.14903E-02 12128   0.104E+00    0.471E-01
DAV:  16    -0.345075061006E+03   -0.57127E-04   -0.12206E-02 12008   0.143E+00    0.197E-01
DAV:  17    -0.345075152290E+03   -0.91284E-04   -0.25776E-03 12016   0.393E-01    0.144E-01
DAV:  18    -0.345075106664E+03    0.45627E-04   -0.74661E-04 11272   0.184E-01    0.118E-01
DAV:  19    -0.345075104666E+03    0.19979E-05   -0.60427E-04 10536   0.185E-01    0.697E-02
DAV:  20    -0.345075106599E+03   -0.19327E-05   -0.37539E-05  6128   0.995E-02
   1 F= -.34507511E+03 E0= -.34507511E+03  d E =-.199028E-59  mag=     0.0000
```

Its density was then held while many empty bands were found on other meshes. ε₂ is the sum of the squared dipoles of all the vertical transitions at each energy, integrated by tetrahedra, and ε₁ follows from it by the Kramers–Kronig relation. This treats electrons and holes as independent, so it has no excitons, no local fields and no transitions that need a phonon. These are the optical run's main settings.

```
ENCUT = 600
NBANDS = 216
ISMEAR = -5
SIGMA = 0.03
ISPIN = 2
LDAU = True
LDAUL = -1 -1 -1 2 -1
LDAUU = 0.0 0.0 0.0 1.8 0.0
METAGGA = R2SCAN
LUSE_VDW = True
BPARAM = 11.95
CPARAM = 0.0093
ICHARG = 11
LOPTICS = True
OMEGAMAX = 120
NEDOS = 12001
CSHIFT = 1e-06
```

#### Convergence

On the 5×2×1 mesh VASP's real part begins with the static tensor:

```
  frequency dependent      REAL DIELECTRIC FUNCTION (independent particle, no local field effects) density-density
     E(ev)        X           Y           Z          XY          YZ          ZX
    0.000000    3.495834    4.320367    3.781865    0.010147   -0.453095   -0.132045
```

On the 7×3×2 mesh VASP's real part begins with the static tensor:

```
  frequency dependent      REAL DIELECTRIC FUNCTION (independent particle, no local field effects) density-density
     E(ev)        X           Y           Z          XY          YZ          ZX
    0.000000    3.484566    4.282176    3.740261    0.006708   -0.430816   -0.124761
```

| Mesh | Distinct points | Bands | Complete to (eV) | Least direct gap (eV) | ε₁(0) along x | Along y | Along z | Mean |
| --- | --- | --- | --- | --- | --- | --- | --- | --- |
| 5×2×1 | 6 | 216 | 22.04 | 3.318 | 3.496 | 4.320 | 3.782 | 3.866 |
| 7×3×2 | 22 | 224 | 23 | 3.223 | 3.485 | 4.282 | 3.740 | 3.836 |

A run is complete up to its top band's lowest level, measured from the valence top. VASP rounds the number of bands up to suit its processors, so two meshes can have unlike numbers. The finer mesh is the one used from here on. As a check, the static limit was also summed directly from the dipoles at the mesh's points, as ε = 1 + (8π e²/V) Σ w r²/ΔE, where r² is the squared dipole as a mean over x, y and z, with e² = 14.400 eV Å, V = 346.18 Å³ and w each point's weight with its spins. That gives 3.834, against 3.836 from VASP. Up to 20 eV, where both runs are complete, this sum is 3.564 on the coarser mesh and 3.556 on the finer. The table shows how this sum and the oscillator strengths build up with the transitions' energy.

| Up to (eV) | ε₁(0) so far | Electrons' worth of strength |
| --- | --- | --- |
| 4 | 1.064 | 0.23 |
| 5 | 1.217 | 1.00 |
| 6 | 1.492 | 3.12 |
| 7 | 1.897 | 7.44 |
| 8 | 2.260 | 12.56 |
| 9 | 2.539 | 17.60 |
| 10 | 2.758 | 22.56 |
| 11 | 2.932 | 27.36 |
| 12 | 3.071 | 31.96 |
| 14 | 3.255 | 39.68 |
| 16 | 3.369 | 46.10 |
| 18 | 3.466 | 53.15 |
| 20 | 3.556 | 61.24 |
| 22 | 3.623 | 68.70 |
| 24 | 3.671 | 74.95 |
| 26 | 3.704 | 80.18 |
| 28 | 3.747 | 87.98 |
| 30 | 3.784 | 95.76 |
| all | 3.834 | 115.51 |

A complete set of bands would give about the cell's 212 electrons, so 96 are missing, all in transitions above 23 eV. One electron's strength at the energy ΔE adds (4π e² ħ²/mV)/ΔE² = 3.98 eV²/ΔE² to the static permittivity. So the permittivity here is too low, by at most 96 × 3.98/23² = 0.73, and by less as far as those transitions lie higher.

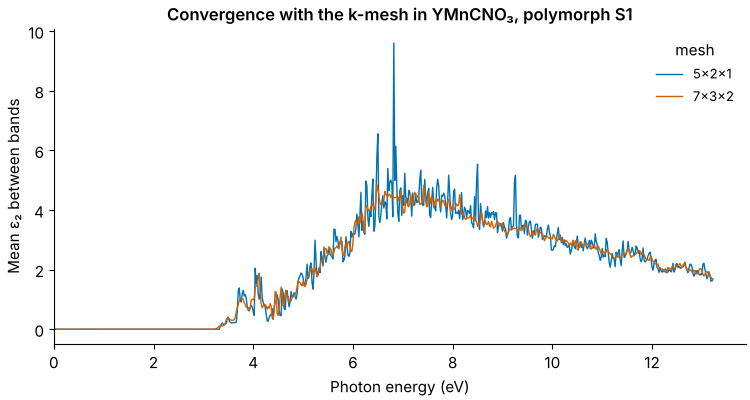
The mean ε₂ of transitions between bands on each k-mesh, as calculated, with no shift and no further smoothing.

#### The gap

The band edges were sought on the finer mesh and in a further run at the held density, at Γ and at the points where the band edges lay without a U. These are VASP's levels in eV round the gap, where the edges and the least direct gap lie. The two spins have the same levels, so either stands for both.

```
 spin component 1
 k-point     1 :      -0.4286    0.3333    0.5000
  band No.  band energies     occupation
    105       4.0624      1.00000
    106       4.3995      1.00000
    107       7.6221      0.00000
    108       7.8678      0.00000
 spin component 1
 k-point     4 :       0.0000    0.0000    0.0000
  band No.  band energies     occupation
    105       3.8983      1.00000
    106       3.9958      1.00000
    107       7.3141      0.00000
    108       7.9613      0.00000
```

So r²SCAN+rVV10+U has the valence top at (-0.429, 0.333, 0.5) and the conduction bottom at Γ, and its gap is 7.3141 − 4.3995 = 2.915 eV. The least direct gap is 3.223 eV, at (-0.429, 0.333, 0.5).

A semilocal functional tends to make gaps too narrow, so the levels were calculated again in the hybrid HSE06, with no U. A gap needs fewer k-points than a spectrum does. It was run at 500 eV on a 4×2×2 mesh, with the points where the band edges lay without a U added at no weight where the mesh lacks them. r²SCAN+U was run first with the same settings and no rVV10, to give the starting orbitals and a gap to compare with.

```
 spin component 1
 k-point    12 :       0.5000    0.5000    0.5000
  band No.  band energies     occupation
    105       4.0798      1.00000
    106       4.4243      1.00000
    107       7.6690      0.00000
    108       7.9256      0.00000
 spin component 1
 k-point     1 :       0.0000    0.0000    0.0000
  band No.  band energies     occupation
    105       3.9110      1.00000
    106       4.0119      1.00000
    107       7.3963      0.00000
    108       8.0022      0.00000
```

Its gap is 7.3963 − 4.4243 = 2.972 eV, and its least direct gap among these few points 3.245 eV. The hybrid then took these settings and cycles.

```
ENCUT = 500
NBANDS = 132
ISPIN = 2
GGA = PE
LHFCALC = True
HFSCREEN = 0.20787
PRECFOCK = Fast
```

```
       N       E                     dE             d eps       ncg     rms          rms(c)
DAV:   1    -0.308591557246E+03   -0.30859E+03   -0.29356E+00  9760   0.130E+01    0.369E+00
DAV:   2    -0.308629937696E+03   -0.38380E-01   -0.24718E-01 12124   0.468E+00    0.271E+00
DAV:   3    -0.308628880481E+03    0.10572E-02   -0.32078E-02 12008   0.173E+00    0.208E+00
DAV:   4    -0.308626527850E+03    0.23526E-02   -0.28740E-03  6360   0.834E-01    0.155E+00
DAV:   5    -0.308625369297E+03    0.11586E-02   -0.37237E-03  7236   0.541E-01    0.113E+00
DAV:   6    -0.308624899857E+03    0.46944E-03   -0.17626E-03  5780   0.543E-01    0.840E-01
DAV:   7    -0.308624775138E+03    0.12472E-03   -0.19521E-03  5952   0.402E-01
   1 F= -.30862478E+03 E0= -.30862478E+03  d E =-.161124E-15  mag=    -0.0000
```

These are its levels at every point that was run, in spin 1.

```
 spin component 1
 k-point     1 :       0.0000    0.0000    0.0000
  band No.  band energies     occupation
    105       3.2040      1.00000
    106       3.3290      1.00000
    107       7.6880      0.00000
    108       8.3099      0.00000
 k-point     2 :       0.2500    0.0000    0.0000
  band No.  band energies     occupation
    105       3.2880      1.00000
    106       3.5839      1.00000
    107       8.1348      0.00000
    108       8.2814      0.00000
 k-point     3 :       0.5000    0.0000    0.0000
  band No.  band energies     occupation
    105       3.3690      1.00000
    106       3.7361      1.00000
    107       8.1243      0.00000
    108       8.2371      0.00000
 k-point     4 :       0.0000    0.5000    0.0000
  band No.  band energies     occupation
    105       3.2413      1.00000
    106       3.4235      1.00000
    107       8.1774      0.00000
    108       8.2347      0.00000
 k-point     5 :       0.2500    0.5000    0.0000
  band No.  band energies     occupation
    105       3.2857      1.00000
    106       3.6172      1.00000
    107       8.1677      0.00000
    108       8.2977      0.00000
 k-point     6 :       0.5000    0.5000    0.0000
  band No.  band energies     occupation
    105       3.3742      1.00000
    106       3.7532      1.00000
    107       8.0840      0.00000
    108       8.3771      0.00000
 k-point     7 :       0.0000    0.0000    0.5000
  band No.  band energies     occupation
    105       3.1927      1.00000
    106       3.3156      1.00000
    107       7.9346      0.00000
    108       8.0808      0.00000
 k-point     8 :       0.2500    0.0000    0.5000
  band No.  band energies     occupation
    105       3.3118      1.00000
    106       3.5723      1.00000
    107       8.0557      0.00000
    108       8.2864      0.00000
 k-point     9 :       0.5000    0.0000    0.5000
  band No.  band energies     occupation
    105       3.3888      1.00000
    106       3.7367      1.00000
    107       8.1077      0.00000
    108       8.2048      0.00000
 k-point    10 :       0.0000    0.5000    0.5000
  band No.  band energies     occupation
    105       3.1781      1.00000
    106       3.4716      1.00000
    107       8.1862      0.00000
    108       8.2551      0.00000
 k-point    11 :       0.2500    0.5000    0.5000
  band No.  band energies     occupation
    105       3.2895      1.00000
    106       3.6171      1.00000
    107       8.1338      0.00000
    108       8.2143      0.00000
 k-point    12 :       0.5000    0.5000    0.5000
  band No.  band energies     occupation
    105       3.3956      1.00000
    106       3.7533      1.00000
    107       7.9970      0.00000
    108       8.2700      0.00000
```

The valence top lies at (0.5, 0.5, 0.5) and the conduction bottom at Γ, so the gap is 7.6880 − 3.7533 = 3.935 eV. Among these points the least direct gap is 4.244 eV, at (0.5, 0.5, 0.5). At the same settings the hybrid thus changes the gap by +0.963 eV. Those settings, with no rVV10, a lower cutoff and fewer points, take the gap from r²SCAN+rVV10+U's 2.915 to 2.972 eV, which no error bar here covers. Against the gap of the spectrum's own bands, HSE06's lies 3.9347 − 2.9146 = 1.0201 eV higher. Moving all their empty levels up by that puts their least direct gap at 3.223 + 1.020 = 4.24 eV.

For an error bar both were run again on a 3×1×1 mesh. First r²SCAN+U, then HSE06:

```
 spin component 1
 k-point     3 :       0.5000    0.0000    0.0000
  band No.  band energies     occupation
    105       4.0614      1.00000
    106       4.4074      1.00000
    107       7.8029      0.00000
    108       7.8981      0.00000
 spin component 1
 k-point     1 :       0.0000    0.0000    0.0000
  band No.  band energies     occupation
    105       3.9145      1.00000
    106       4.0129      1.00000
    107       7.3972      0.00000
    108       8.0019      0.00000
```

```
 spin component 1
 k-point     3 :       0.5000    0.0000    0.0000
  band No.  band energies     occupation
    105       3.3621      1.00000
    106       3.7285      1.00000
    107       8.1263      0.00000
    108       8.2396      0.00000
 spin component 1
 k-point     1 :       0.0000    0.0000    0.0000
  band No.  band energies     occupation
    105       3.2041      1.00000
    106       3.3265      1.00000
    107       7.6948      0.00000
    108       8.3150      0.00000
```

Here the gaps are 7.3972 − 4.4074 = 2.990 eV and 7.6948 − 3.7285 = 3.966 eV, so the hybrid's change is +0.977 eV. HSE06's gaps on the two meshes differ by |3.9347 − 3.9663| = 0.0316 eV.

Spin–orbit coupling was left out, since without a U no p, d or f shell of arsenic or a heavier element makes up 5% of either band edge.

#### Which transitions are allowed

A transition's oscillator strength along an axis is f = ΔE |r|² / (ħ²/2m), with r the dipole between its two states, read from VASP's file WAVEDER. It is added up over degenerate levels, for one spin. ħ²/2m is 3.810 eV Å². Here and below, physical constants are CODATA's. V1 is the highest filled band and C1 the lowest empty one. Here a transition counts as allowed if f reaches 0.05 along some axis, as forbidden if it stays under 0.001, and as weak in between. These are the lowest at the points of the further run, among those from at most the 11 highest filled bands to at most the 7 lowest empty ones, with r²SCAN+rVV10+U's own energies.

At (-0.429, 0.333, 0.5):

| ΔE (eV) | From | To | r² along x, y, z (Å²) | f along x | f along y | f along z | Kind |
| --- | --- | --- | --- | --- | --- | --- | --- |
| 3.223 | V1 (Mn d 56% and O p 29%) | C1 (Y d 35%, Mn d 21% and C p 18%) | 0.0195, 0.0003, 0.0083 | 0.0165 | 0.0003 | 0.0070 | weak |
| 3.468 | V1 (Mn d 56% and O p 29%) | C2 (Mn d 31%, Y d 31%, C p 17% and O p 11%) | 0.0070, 0.0001, 0.0397 | 0.0064 | 0.0001 | 0.0362 | weak |
| 3.560 | V2 (Mn d 55% and O p 30%) | C1 (Y d 35%, Mn d 21% and C p 18%) | 0.0015, 0.0172, 0.0164 | 0.0014 | 0.0161 | 0.0154 | weak |
| 3.659 | V1 (Mn d 56% and O p 29%) | C3 (Mn d 42%, C p 17% and Y d 17%) | 0.0604, 0.0040, 0.0178 | 0.0580 | 0.0038 | 0.0171 | allowed |
| 3.805 | V2 (Mn d 55% and O p 30%) | C2 (Mn d 31%, Y d 31%, C p 17% and O p 11%) | 0.0136, 0.0005, 0.0140 | 0.0135 | 0.0005 | 0.0140 | weak |
| 3.809 | V1 (Mn d 56% and O p 29%) | C4 (Mn d 56% and Y d 16%) | 0.0008, 0.0181, 0.0224 | 0.0008 | 0.0181 | 0.0224 | weak |
| 3.968 | V1 (Mn d 56% and O p 29%) | C5 (Mn d 45%, Y d 24% and C p 11%) | 0.0035, 0.0418, 0.0122 | 0.0037 | 0.0436 | 0.0127 | weak |
| 3.996 | V2 (Mn d 55% and O p 30%) | C3 (Mn d 42%, C p 17% and Y d 17%) | 0.0014, 0.0467, 0.0245 | 0.0014 | 0.0490 | 0.0257 | weak |
| 4.134 | V1 (Mn d 56% and O p 29%) | C6 (Mn d 43% and Y d 35%) | 0.0352, 0.0064, 0.0266 | 0.0382 | 0.0070 | 0.0288 | weak |
| 4.146 | V2 (Mn d 55% and O p 30%) | C4 (Mn d 56% and Y d 16%) | 0.0340, 0.0560, 0.0247 | 0.0370 | 0.0609 | 0.0269 | allowed |

At (0.5, 0, 0):

| ΔE (eV) | From | To | r² along x, y, z (Å²) | f along x | f along y | f along z | Kind |
| --- | --- | --- | --- | --- | --- | --- | --- |
| 3.365 | V1 (Mn d 57% and O p 29%) | C1 (Mn d 29%, Y d 29% and C p 16%) | 0.0016, 0.0079, 0.0007 | 0.0014 | 0.0070 | 0.0006 | weak |
| 3.458 | V1 (Mn d 57% and O p 29%) | C2 (Mn d 35%, Y d 24% and C p 19%) | 0.0519, 0.0031, 0.0021 | 0.0471 | 0.0028 | 0.0019 | weak |
| 3.677 | V1 (Mn d 57% and O p 29%) | C3 (Mn d 44%, Y d 21% and C p 15%) | 0.0103, 0.0051, 0.0210 | 0.0100 | 0.0050 | 0.0203 | weak |
| 3.715 | V2 (Mn d 57% and O p 29%) | C1 (Mn d 29%, Y d 29% and C p 16%) | 0.0053, 0.0126, 0.0866 | 0.0051 | 0.0123 | 0.0844 | allowed |
| 3.756 | V1 (Mn d 57% and O p 29%) | C4 (Mn d 33%, Y d 30% and C p 12%) | 0.0491, 0.0360, 0.0227 | 0.0484 | 0.0355 | 0.0223 | weak |
| 3.808 | V2 (Mn d 57% and O p 29%) | C2 (Mn d 35%, Y d 24% and C p 19%) | 0.0015, 0.0012, 0.0033 | 0.0015 | 0.0012 | 0.0033 | weak |
| 3.964 | V1 (Mn d 57% and O p 29%) | C5 (Mn d 48% and Y d 22%) | 0.0109, 0.0051, 0.0015 | 0.0114 | 0.0053 | 0.0015 | weak |
| 4.026 | V2 (Mn d 57% and O p 29%) | C3 (Mn d 44%, Y d 21% and C p 15%) | 0.0283, 0.1426, 0.0207 | 0.0299 | 0.1507 | 0.0219 | allowed |
| 4.069 | V1 (Mn d 57% and O p 29%) | C6 (Y d 41%, Mn d 27% and O p 10%) | 0.0005, 0.0376, 0.0452 | 0.0006 | 0.0401 | 0.0482 | weak |
| 4.106 | V2 (Mn d 57% and O p 29%) | C4 (Mn d 33%, Y d 30% and C p 12%) | 0.0010, 0.0001, 0.0144 | 0.0010 | 0.0001 | 0.0155 | weak |

At (0, -0.5, 0.5):

| ΔE (eV) | From | To | r² along x, y, z (Å²) | f along x | f along y | f along z | Kind |
| --- | --- | --- | --- | --- | --- | --- | --- |
| 3.673 | V1 (Mn d 54% and O p 32%) | C1 (Mn d 38%, C p 17%, Y d 14% and O p 10%) | 0.0000, 0.0006, 0.0006 | 0.0000 | 0.0006 | 0.0006 | forbidden |
| 3.777 | V1 (Mn d 54% and O p 32%) | C2 (Mn d 44%, Y d 12%, C p 11% and O p 11%) | 0.0019, 0.2450, 0.0001 | 0.0019 | 0.2428 | 0.0001 | allowed |
| 3.852 | V1 (Mn d 54% and O p 32%) | C3 (Mn d 58%, Y d 14% and O p 11%) | 0.0123, 0.0001, 0.0007 | 0.0124 | 0.0001 | 0.0007 | weak |
| 3.920 | V1 (Mn d 54% and O p 32%) | C4 (Y d 25%, Mn d 22% and C p 20%) | 0.0042, 0.0283, 0.0292 | 0.0043 | 0.0291 | 0.0300 | weak |
| 3.932 | V2 (Mn d 58% and O p 30%) | C1 (Mn d 38%, C p 17%, Y d 14% and O p 10%) | 0.0016, 0.0011, 0.0395 | 0.0017 | 0.0011 | 0.0408 | weak |
| 3.977 | V1 (Mn d 54% and O p 32%) | C5 (Mn d 32%, Y d 27% and C p 12%) | 0.0001, 0.0323, 0.0462 | 0.0001 | 0.0337 | 0.0482 | weak |
| 4.036 | V2 (Mn d 58% and O p 30%) | C2 (Mn d 44%, Y d 12%, C p 11% and O p 11%) | 0.0584, 0.0565, 0.0060 | 0.0619 | 0.0599 | 0.0064 | allowed |
| 4.111 | V2 (Mn d 58% and O p 30%) | C3 (Mn d 58%, Y d 14% and O p 11%) | 0.0055, 0.0759, 0.0033 | 0.0059 | 0.0819 | 0.0036 | allowed |
| 4.180 | V2 (Mn d 58% and O p 30%) | C4 (Y d 25%, Mn d 22% and C p 20%) | 0.0001, 0.0034, 0.0125 | 0.0001 | 0.0037 | 0.0137 | weak |
| 4.211 | V1 (Mn d 54% and O p 32%) | C6 (Mn d 28% and Y d 27%) | 0.0006, 0.0919, 0.0203 | 0.0007 | 0.1016 | 0.0224 | allowed |

At Γ:

| ΔE (eV) | From | To | r² along x, y, z (Å²) | f along x | f along y | f along z | Kind |
| --- | --- | --- | --- | --- | --- | --- | --- |
| 3.318 | V1 (Mn d 54% and O p 30%) | C1 (Mn d 30%, O s 17% and Mn s 11%) | 0.0035, 0.0262, 0.0084 | 0.0031 | 0.0228 | 0.0073 | weak |
| 3.416 | V2 (Mn d 58% and O p 29%) | C1 (Mn d 30%, O s 17% and Mn s 11%) | 0.0158, 0.0798, 0.0040 | 0.0142 | 0.0716 | 0.0036 | allowed |
| 3.965 | V1 (Mn d 54% and O p 30%) | C2 (Mn d 33%, C p 19% and Y d 16%) | 0.0137, 0.1116, 0.0618 | 0.0142 | 0.1161 | 0.0643 | allowed |
| 4.039 | V3 (Mn d 53% and O p 39%) | C1 (Mn d 30%, O s 17% and Mn s 11%) | 0.0402, 0.0010, 0.0011 | 0.0426 | 0.0010 | 0.0012 | weak |
| 4.058 | V1 (Mn d 54% and O p 30%) | C3 (Mn d 50%, Y d 14% and C p 11%) | 0.0020, 0.0066, 0.0188 | 0.0021 | 0.0070 | 0.0201 | weak |
| 4.063 | V2 (Mn d 58% and O p 29%) | C2 (Mn d 33%, C p 19% and Y d 16%) | 0.0190, 0.1201, 0.0262 | 0.0203 | 0.1281 | 0.0279 | allowed |
| 4.145 | V1 (Mn d 54% and O p 30%) | C4 (Y d 29%, Mn d 25%, C p 18% and O p 18%) | 0.0148, 0.0154, 0.0093 | 0.0161 | 0.0168 | 0.0101 | weak |
| 4.155 | V2 (Mn d 58% and O p 29%) | C3 (Mn d 50%, Y d 14% and C p 11%) | 0.0010, 0.0206, 0.0507 | 0.0011 | 0.0224 | 0.0553 | allowed |
| 4.232 | V1 (Mn d 54% and O p 30%) | C5 (Mn d 45%, Y d 25%, O p 11% and C p 10%) | 0.0014, 0.0188, 0.0336 | 0.0015 | 0.0209 | 0.0373 | weak |
| 4.242 | V2 (Mn d 58% and O p 29%) | C4 (Y d 29%, Mn d 25%, C p 18% and O p 18%) | 0.0170, 0.0282, 0.0045 | 0.0189 | 0.0314 | 0.0051 | weak |

The lowest transition, at (-0.429, 0.333, 0.5), goes from Mn d 56% and O p 29% to Y d 35%, Mn d 21% and C p 18%. It is weak, with f = 0.016 along x. The lowest allowed one at the points listed lies 0.193 eV higher, at Γ.

#### The spectrum

These are rows of VASP's imaginary part, every 0.1 eV and then every 0.5, on the 7×3×2 mesh, from just under the gap, before any shift.

```
  frequency dependent IMAGINARY DIELECTRIC FUNCTION (independent particle, no local field effects) density-density
     E(ev)      X         Y         Z        XY        YZ        ZX
    3.000000    0.000000    0.000000    0.000000    0.000000    0.000000    0.000000
    3.100000    0.000000    0.000000    0.000000    0.000000    0.000000    0.000000
    3.200000    0.000000    0.000000    0.000000    0.000000    0.000000    0.000000
    3.300000    0.115615    0.037269    0.047465   -0.023256   -0.021260   -0.004807
    3.400000    0.156408    0.087065    0.115442   -0.044931   -0.056202    0.033338
    3.500000    0.438785    0.229811    0.409131   -0.141451   -0.099916   -0.003208
    3.600000    0.269601    0.377413    0.265344   -0.040593   -0.099288   -0.013677
    3.700000    0.669925    1.009962    0.834867    0.065243   -0.497519   -0.029299
    3.800000    0.797899    1.268091    0.983649   -0.052197   -0.573363    0.032647
    3.900000    0.518337    1.286639    0.537307   -0.033346   -0.516793    0.075867
    4.000000    0.540553    1.565113    1.095195   -0.037023   -1.054367    0.030477
    4.100000    0.759584    2.790742    1.599865    0.481530   -1.604565   -0.147277
    4.200000    0.680355    1.011458    0.647089    0.033299   -0.508059    0.015874
    4.300000    0.304665    1.335916    0.769223    0.058954   -0.676083   -0.035204
    4.400000    0.320224    0.498160    0.237831    0.001480   -0.138007   -0.028745
    4.500000    0.381310    0.506976    0.436634   -0.031945   -0.267093    0.061094
    4.600000    0.694827    0.814688    0.566710    0.088513   -0.377604   -0.054798
    4.700000    1.097351    1.146077    0.991534    0.056779   -0.412906   -0.120160
    4.800000    0.954791    1.307189    1.054935   -0.067677   -0.496503   -0.013555
    4.900000    0.999542    2.228193    1.694785   -0.044143   -0.972104    0.028401
    5.000000    1.314753    2.138030    1.639079   -0.235179   -0.887596    0.101459
    5.100000    1.012263    2.397418    1.642448   -0.097680   -0.934511   -0.066294
    5.200000    1.198258    2.264010    1.899801   -0.251961   -1.118074   -0.082081
    5.300000    1.422207    2.263635    1.690780    0.018044   -0.798210   -0.204203
    5.400000    1.403979    2.910895    2.459858   -0.355194   -1.215442   -0.324499
    5.500000    1.755891    3.542006    2.593937   -0.356077   -1.499776   -0.070977
    5.600000    1.520132    3.374145    2.506757   -0.181725   -1.640075   -0.050527
    5.700000    1.852228    3.810959    2.466249   -0.212946   -1.602239   -0.159420
    5.800000    1.566440    3.662462    2.164013   -0.144723   -1.293917   -0.063997
    5.900000    1.962341    4.102702    2.751459   -0.009130   -1.248238   -0.210185
    6.000000    1.991236    3.987025    2.539949   -0.066470   -1.149254   -0.041727
    6.100000    2.078552    5.323564    3.159035   -0.042813   -1.828078   -0.123457
    6.200000    2.719718    5.415190    3.087986    0.237201   -1.743059   -0.059659
    6.300000    2.283607    6.584371    3.327547    0.329051   -2.102635   -0.198462
    6.400000    2.757772    6.350786    3.514923    0.445620   -1.877174   -0.432691
    6.500000    2.416517    7.885474    3.871572    0.333305   -2.361498   -0.385593
    6.600000    2.435617    6.759944    3.723411    0.252827   -1.504912   -0.354711
    6.700000    2.708440    6.935653    3.730797    0.408150   -1.647248   -0.469357
    6.800000    2.831553    6.737421    3.806953    0.125825   -1.474478   -0.246252
    6.900000    3.065913    6.252384    4.036841    0.096257   -1.117677   -0.386574
    7.000000    2.905314    5.725064    3.551844   -0.065213   -0.921420   -0.123488
    7.100000    2.996136    5.833240    3.557857   -0.096896   -0.937831   -0.314393
    7.200000    2.985610    5.722119    3.528791    0.101283   -0.806019   -0.336827
    7.300000    3.319930    5.968275    4.181301   -0.178202   -0.790968   -0.303340
    7.400000    3.512294    5.544455    4.278471   -0.052908   -0.712768   -0.846813
    7.500000    3.241516    5.367692    3.553503    0.009540   -0.447757   -0.592780
    7.600000    3.648085    5.461095    4.328585   -0.155796   -0.629668   -0.858177
    7.700000    3.590354    5.496276    3.808933   -0.203763   -0.655071   -0.781100
    7.800000    3.485386    5.342363    4.064964   -0.178584   -0.630885   -0.552305
    7.900000    3.399640    5.407944    4.267845   -0.134132   -0.370167   -0.613707
    8.000000    3.322630    4.885421    4.080174   -0.362748   -0.434397   -0.614314
    8.100000    3.377057    5.114155    3.931607   -0.112280   -0.376985   -0.493423
    8.200000    3.117141    4.786730    3.486122   -0.073315   -0.163014   -0.299916
    8.300000    3.162164    4.305317    3.695729    0.063183   -0.119825   -0.362128
    8.400000    3.094425    4.132381    3.893617    0.081343    0.228428   -0.287494
    8.500000    2.974472    3.699167    3.552311    0.037498    0.132556   -0.186938
    8.600000    3.358620    3.741676    3.814533   -0.079825    0.353548   -0.357926
    8.700000    3.301691    3.510284    3.714147    0.059035    0.270686   -0.319510
    8.800000    3.474766    3.671664    3.427688   -0.078784    0.445765   -0.376233
    8.900000    3.432270    3.606117    3.695412    0.131264    0.500448   -0.223055
    9.000000    3.454631    3.556982    3.810647   -0.034588    0.293892   -0.178623
    9.100000    3.171422    3.079476    3.216309   -0.082533    0.315174   -0.147091
    9.200000    3.330067    3.187083    3.511097    0.081721    0.286691   -0.022477
    9.300000    3.266126    3.315966    3.367993    0.097746    0.365477   -0.046184
    9.400000    3.407351    3.073396    3.581019    0.094576    0.493978    0.015571
    9.500000    3.502502    3.221301    3.657049    0.207037    0.529717   -0.007578
    9.600000    3.371050    2.965323    3.558138    0.132140    0.371746    0.139460
    9.700000    3.453258    3.243760    3.587499    0.268494    0.509269    0.202352
    9.800000    3.030916    3.317102    3.385060    0.194636    0.386109   -0.053138
    9.900000    3.250252    2.988682    3.094051    0.065230    0.297593   -0.014958
   10.000000    3.378226    2.824686    2.798109    0.202735    0.276197    0.054153
   10.100000    3.405140    2.770992    2.688582    0.218438    0.160950    0.003998
   10.200000    3.266427    2.624076    2.807837    0.018373    0.121723    0.093097
   10.300000    3.086249    2.659807    3.018170    0.034763    0.224614    0.003007
   10.400000    3.042322    2.806391    2.914389    0.108890    0.297653   -0.055268
   10.500000    2.911565    2.564027    2.551844    0.053615    0.192960   -0.052407
   10.600000    3.040634    2.730222    2.571548   -0.016319    0.154708    0.040076
   10.700000    3.096650    2.697700    2.745087   -0.088185    0.152321   -0.025286
   10.800000    3.006176    2.509166    2.659351    0.061872    0.156016   -0.079726
   10.900000    3.019613    2.503118    2.719429   -0.027572    0.134860    0.006522
   11.000000    2.794408    2.278111    2.616679   -0.019812    0.170077    0.051468
   11.100000    3.070543    2.141268    2.900824    0.044831    0.180331   -0.021997
   11.200000    2.528739    1.991859    2.722021    0.002348    0.331158    0.045905
   11.300000    2.706783    2.081237    2.693182   -0.030212    0.268586    0.002706
   11.400000    2.793668    1.994318    2.752623    0.008286    0.172989    0.005832
   11.500000    3.165815    1.999215    2.595037    0.054744    0.263083    0.107917
   11.600000    2.998300    1.848261    2.584561    0.037875    0.104521   -0.014196
   11.700000    3.334472    1.885392    2.509661   -0.029278    0.062570    0.126574
   11.800000    3.389280    1.907950    2.599964   -0.001397    0.213999    0.051455
   11.900000    2.863487    1.784871    2.270455   -0.000228    0.114794   -0.049725
   12.000000    2.977240    1.811341    2.230030    0.021381    0.108296    0.041567
   12.100000    2.729529    1.735279    2.044900   -0.025144    0.036656   -0.036092
   12.200000    2.431144    1.615671    2.043845   -0.061616    0.166806   -0.034520
   12.300000    2.328232    1.529389    1.841858   -0.031280    0.025660    0.081403
   12.400000    2.585418    1.714643    1.977907   -0.023370    0.026635   -0.000326
   12.500000    2.602199    1.815033    1.911485   -0.003838    0.054352   -0.059324
   12.600000    2.639606    1.707195    1.796386   -0.104627    0.166016   -0.077061
   12.700000    2.354121    1.784414    1.945069   -0.086598    0.171673   -0.000869
   12.800000    2.196459    1.787632    1.700228   -0.006842    0.087129    0.027933
   12.900000    2.043868    1.824378    1.742907   -0.025450    0.251869    0.012497
   13.000000    2.090623    1.954121    1.879607    0.054186    0.287864    0.001933
   13.100000    2.118527    1.950031    1.760849   -0.031571    0.169405   -0.051396
   13.200000    1.892531    1.601286    1.562030   -0.031096    0.151331    0.015766
   13.500000    1.886626    1.582502    1.795291    0.025829    0.022571    0.173714
   14.000000    1.581171    1.312668    1.528326    0.009608    0.083633    0.111345
   14.500000    1.669708    1.232426    1.343656   -0.017026    0.089102    0.272395
   15.000000    1.385655    1.205214    1.281229    0.064233    0.166793    0.088604
   15.500000    1.293788    1.096038    1.359723   -0.003741    0.120331   -0.013123
   16.000000    1.249670    1.189881    1.389994    0.072920    0.041796    0.011799
   16.500000    1.207886    1.142910    1.356495    0.042099    0.030919   -0.007139
   17.000000    1.248472    1.093057    1.322582    0.043682    0.114829   -0.123014
   17.500000    1.382040    1.317738    1.423115    0.026460    0.095803   -0.147319
   18.000000    1.193318    1.347576    1.471039    0.034994    0.016375   -0.075275
   18.500000    1.235790    1.347509    1.425126    0.022941    0.048280   -0.018752
   19.000000    1.107083    1.457769    1.269726   -0.045944   -0.053369   -0.086686
   19.500000    1.089699    1.479226    1.276180   -0.033741   -0.042646   -0.143575
   20.000000    1.113862    1.493957    1.336565   -0.063432   -0.060043   -0.131191
   20.500000    1.031705    1.400815    1.168196   -0.034809    0.013927   -0.150779
   21.000000    0.993928    1.272168    1.073392    0.031330   -0.078742   -0.102682
   21.500000    1.017324    1.163059    0.986011    0.001663   -0.110722   -0.062363
   22.000000    0.851213    0.933840    0.882543   -0.028870   -0.041190   -0.023893
   22.500000    0.862243    0.943019    0.864584   -0.013027   -0.049173    0.019348
   23.000000    0.780714    0.894607    0.782752   -0.000745   -0.009720    0.004809
```

Every transition under 30 eV was moved up by the 1.020 eV that brings the gap to HSE06's, with its dipole kept, and ε₁ was found again. That takes the mean static permittivity from 3.84 to 3.53, with principal values from 3.15 to 4.11.

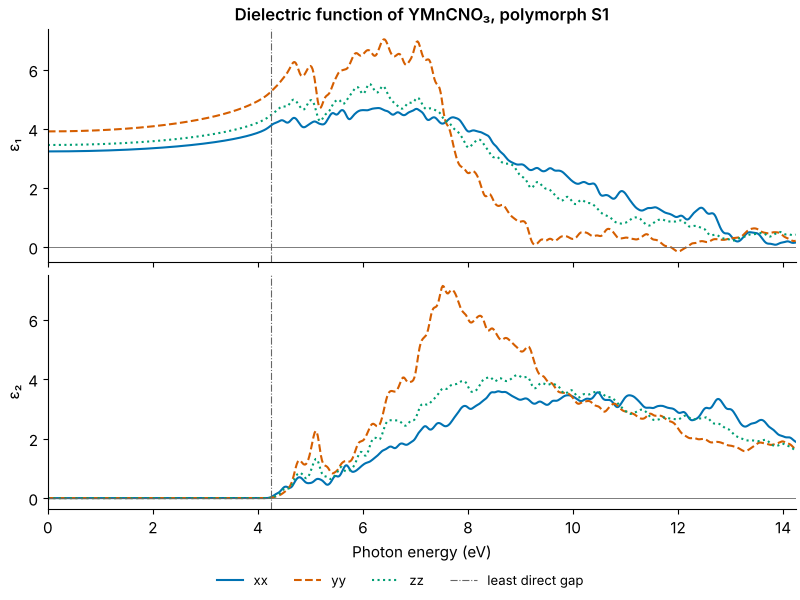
The real (top) and imaginary (bottom) diagonal parts of the dielectric tensor from independent transitions in r²SCAN+rVV10+U, moved up by 1.02 eV to HSE06's gap, smoothed by 0.05 eV.

The table gives the tensor that results, in the axes above, each value as a mean over 0.02 eV. The complex index is n + ik = √ε, the absorption coefficient is α = 4πk/λ, and the reflectance face on is |(√ε − 1)/(√ε + 1)|². In the table n, k and α are those of the mean of the tensor's diagonal, and R is the mean over its three principal polarisations.

| Energy (eV) | ε₁ xx | ε₁ yy | ε₁ zz | ε₁ xy | ε₁ xz | ε₁ yz | ε₂ xx | ε₂ yy | ε₂ zz | ε₂ xy | ε₂ xz | ε₂ yz | n | k | α (1/µm) | R (%) |
| --- | --- | --- | --- | --- | --- | --- | --- | --- | --- | --- | --- | --- | --- | --- | --- | --- |
| 0.0 | 3.24 | 3.91 | 3.45 | 0.01 | -0.11 | -0.36 | 0.00 | 0.00 | 0.00 | 0.00 | 0.00 | 0.00 | 1.880 | 0.000 | 0.00 | 9.3 |
| 0.5 | 3.24 | 3.92 | 3.46 | 0.01 | -0.11 | -0.36 | 0.00 | 0.00 | 0.00 | 0.00 | 0.00 | 0.00 | 1.882 | 0.000 | 0.00 | 9.3 |
| 1.0 | 3.26 | 3.95 | 3.48 | 0.01 | -0.11 | -0.37 | 0.00 | 0.00 | 0.00 | 0.00 | 0.00 | 0.00 | 1.888 | 0.000 | 0.00 | 9.4 |
| 1.5 | 3.29 | 4.01 | 3.52 | 0.01 | -0.11 | -0.38 | 0.00 | 0.00 | 0.00 | 0.00 | 0.00 | 0.00 | 1.899 | 0.000 | 0.00 | 9.6 |
| 2.0 | 3.34 | 4.09 | 3.58 | 0.01 | -0.12 | -0.40 | 0.00 | 0.00 | 0.00 | 0.00 | 0.00 | 0.00 | 1.916 | 0.000 | 0.00 | 9.8 |
| 2.5 | 3.41 | 4.20 | 3.66 | 0.01 | -0.12 | -0.43 | 0.00 | 0.00 | 0.00 | 0.00 | 0.00 | 0.00 | 1.938 | 0.000 | 0.00 | 10.1 |
| 3.0 | 3.51 | 4.35 | 3.78 | 0.01 | -0.13 | -0.48 | 0.00 | 0.00 | 0.00 | 0.00 | 0.00 | 0.00 | 1.970 | 0.000 | 0.00 | 10.6 |
| 3.3 | 3.58 | 4.48 | 3.87 | 0.01 | -0.13 | -0.51 | 0.00 | 0.00 | 0.00 | 0.00 | 0.00 | 0.00 | 1.994 | 0.000 | 0.00 | 11.0 |
| 3.4 | 3.61 | 4.53 | 3.91 | 0.01 | -0.13 | -0.53 | 0.00 | 0.00 | 0.00 | 0.00 | 0.00 | 0.00 | 2.004 | 0.000 | 0.00 | 11.1 |
| 3.5 | 3.64 | 4.58 | 3.94 | 0.01 | -0.13 | -0.54 | 0.00 | 0.00 | 0.00 | 0.00 | 0.00 | 0.00 | 2.014 | 0.000 | 0.00 | 11.2 |
| 3.6 | 3.68 | 4.64 | 3.99 | 0.01 | -0.14 | -0.56 | 0.00 | 0.00 | 0.00 | 0.00 | 0.00 | 0.00 | 2.025 | 0.000 | 0.00 | 11.4 |
| 3.7 | 3.72 | 4.70 | 4.03 | 0.01 | -0.14 | -0.58 | 0.00 | 0.00 | 0.00 | 0.00 | 0.00 | 0.00 | 2.037 | 0.000 | 0.00 | 11.6 |
| 3.8 | 3.76 | 4.77 | 4.08 | 0.01 | -0.14 | -0.61 | 0.00 | 0.00 | 0.00 | 0.00 | 0.00 | 0.00 | 2.051 | 0.000 | 0.00 | 11.8 |
| 3.9 | 3.81 | 4.85 | 4.14 | 0.00 | -0.14 | -0.63 | 0.00 | 0.00 | 0.00 | 0.00 | 0.00 | 0.00 | 2.066 | 0.000 | 0.00 | 12.0 |
| 4.0 | 3.87 | 4.94 | 4.21 | 0.00 | -0.15 | -0.67 | 0.00 | 0.00 | 0.00 | 0.00 | 0.00 | 0.00 | 2.083 | 0.000 | 0.00 | 12.2 |
| 4.1 | 3.94 | 5.04 | 4.29 | 0.00 | -0.15 | -0.70 | 0.00 | 0.00 | 0.00 | 0.00 | 0.00 | 0.00 | 2.103 | 0.000 | 0.00 | 12.5 |
| 4.2 | 4.03 | 5.17 | 4.39 | 0.00 | -0.15 | -0.75 | 0.00 | 0.00 | 0.00 | 0.00 | 0.00 | 0.00 | 2.129 | 0.000 | 0.00 | 12.9 |
| 4.3 | 4.20 | 5.35 | 4.55 | -0.02 | -0.15 | -0.83 | 0.08 | 0.02 | 0.03 | -0.01 | 0.00 | -0.01 | 2.168 | 0.010 | 0.43 | 13.4 |
| 4.4 | 4.22 | 5.52 | 4.67 | -0.03 | -0.14 | -0.88 | 0.14 | 0.07 | 0.10 | -0.03 | 0.02 | -0.05 | 2.191 | 0.024 | 1.08 | 13.8 |
| 4.5 | 4.26 | 5.75 | 4.77 | 0.01 | -0.19 | -0.94 | 0.47 | 0.21 | 0.41 | -0.14 | 0.00 | -0.11 | 2.221 | 0.081 | 3.71 | 14.2 |
| 4.6 | 4.17 | 6.00 | 4.80 | 0.15 | -0.18 | -1.09 | 0.30 | 0.34 | 0.26 | -0.07 | -0.01 | -0.08 | 2.235 | 0.067 | 3.14 | 14.3 |
| 4.7 | 4.45 | 6.41 | 5.06 | 0.10 | -0.15 | -1.26 | 0.61 | 0.80 | 0.73 | 0.05 | -0.02 | -0.43 | 2.309 | 0.155 | 7.36 | 15.5 |
| 4.8 | 4.17 | 5.72 | 4.79 | 0.06 | -0.18 | -1.04 | 0.78 | 1.35 | 0.92 | -0.05 | 0.10 | -0.57 | 2.224 | 0.228 | 11.09 | 14.6 |
| 4.9 | 4.04 | 5.89 | 4.57 | 0.12 | -0.18 | -1.11 | 0.52 | 1.14 | 0.58 | 0.03 | 0.06 | -0.45 | 2.205 | 0.169 | 8.42 | 14.1 |
| 5.0 | 4.12 | 6.11 | 5.02 | -0.08 | -0.19 | -1.30 | 0.56 | 1.58 | 0.89 | 0.32 | -0.09 | -0.93 | 2.266 | 0.222 | 11.27 | 15.1 |
| 5.1 | 4.33 | 5.69 | 4.79 | 0.30 | -0.29 | -0.80 | 0.63 | 2.38 | 1.40 | 0.23 | -0.07 | -1.39 | 2.246 | 0.327 | 16.89 | 15.6 |
| 5.2 | 4.25 | 4.64 | 4.17 | -0.18 | -0.14 | -0.07 | 0.58 | 0.95 | 0.63 | 0.03 | 0.02 | -0.52 | 2.093 | 0.172 | 9.06 | 12.8 |
| 5.3 | 4.15 | 5.23 | 4.51 | -0.16 | -0.18 | -0.46 | 0.31 | 1.00 | 0.70 | 0.04 | -0.03 | -0.59 | 2.157 | 0.156 | 8.38 | 13.6 |
| 5.4 | 4.36 | 5.20 | 4.51 | -0.11 | -0.17 | -0.37 | 0.35 | 0.47 | 0.32 | 0.01 | -0.01 | -0.19 | 2.167 | 0.087 | 4.78 | 13.6 |
| 5.5 | 4.06 | 5.43 | 4.56 | -0.01 | -0.25 | -0.53 | 0.51 | 0.60 | 0.48 | 0.03 | 0.09 | -0.27 | 2.169 | 0.123 | 6.83 | 13.6 |
| 5.6 | 4.57 | 5.67 | 4.37 | 0.00 | -0.33 | -0.43 | 0.90 | 1.30 | 1.42 | 0.10 | -0.04 | -0.88 | 2.224 | 0.271 | 15.41 | 15.0 |
| 5.7 | 4.28 | 5.80 | 5.02 | -0.12 | -0.22 | -0.65 | 1.20 | 1.23 | 0.84 | 0.02 | -0.09 | -0.35 | 2.257 | 0.242 | 13.96 | 15.2 |
| 5.8 | 4.52 | 6.40 | 5.28 | -0.23 | -0.18 | -0.86 | 0.86 | 1.25 | 1.08 | -0.05 | -0.01 | -0.54 | 2.335 | 0.228 | 13.40 | 16.2 |
| 5.9 | 4.61 | 6.72 | 5.65 | -0.21 | -0.19 | -1.06 | 0.93 | 2.02 | 1.34 | -0.01 | 0.01 | -0.80 | 2.398 | 0.298 | 17.80 | 17.3 |
| 6.0 | 4.67 | 6.61 | 5.03 | -0.07 | -0.31 | -0.81 | 1.07 | 1.83 | 1.48 | -0.32 | 0.05 | -0.76 | 2.353 | 0.310 | 18.85 | 16.8 |
| 6.1 | 4.53 | 6.79 | 5.71 | -0.10 | -0.32 | -1.12 | 1.25 | 2.35 | 1.47 | -0.04 | -0.13 | -0.79 | 2.408 | 0.351 | 21.72 | 17.6 |
| 6.2 | 4.62 | 6.29 | 5.29 | 0.02 | -0.43 | -0.84 | 1.35 | 2.81 | 1.95 | -0.36 | 0.01 | -1.21 | 2.364 | 0.431 | 27.05 | 17.6 |
| 6.3 | 4.69 | 6.61 | 5.07 | -0.06 | -0.34 | -0.60 | 1.36 | 2.21 | 1.72 | 0.19 | -0.23 | -0.89 | 2.365 | 0.373 | 23.82 | 17.3 |
| 6.4 | 4.49 | 7.08 | 5.51 | -0.30 | -0.17 | -1.11 | 1.67 | 2.91 | 2.33 | -0.12 | -0.35 | -1.13 | 2.432 | 0.474 | 30.72 | 18.5 |
| 6.5 | 4.58 | 6.56 | 5.04 | 0.05 | -0.16 | -0.84 | 1.66 | 3.52 | 2.46 | -0.34 | -0.02 | -1.35 | 2.383 | 0.534 | 35.19 | 18.4 |
| 6.6 | 4.40 | 6.26 | 4.80 | 0.23 | -0.20 | -0.55 | 1.48 | 3.50 | 2.52 | -0.20 | -0.04 | -1.66 | 2.332 | 0.536 | 35.83 | 17.9 |
| 6.7 | 4.51 | 6.60 | 4.64 | 0.22 | -0.31 | -0.33 | 1.93 | 3.83 | 2.63 | -0.23 | -0.13 | -1.60 | 2.367 | 0.591 | 40.13 | 18.8 |
| 6.8 | 4.24 | 5.70 | 4.58 | 0.37 | -0.32 | 0.16 | 1.74 | 4.13 | 2.31 | -0.19 | -0.03 | -1.55 | 2.280 | 0.598 | 41.24 | 18.1 |
| 6.9 | 4.58 | 6.35 | 4.88 | 0.23 | -0.24 | -0.09 | 1.76 | 3.90 | 2.55 | 0.02 | -0.16 | -1.17 | 2.367 | 0.578 | 40.42 | 18.7 |
| 7.0 | 4.77 | 7.02 | 5.03 | 0.25 | -0.29 | -0.48 | 1.78 | 3.70 | 2.39 | -0.10 | -0.04 | -0.99 | 2.428 | 0.539 | 38.26 | 19.0 |
| 7.1 | 4.52 | 6.50 | 4.85 | 0.28 | -0.35 | -0.48 | 1.95 | 5.35 | 3.18 | 0.02 | -0.17 | -1.74 | 2.412 | 0.724 | 52.10 | 20.2 |
| 7.2 | 4.40 | 6.16 | 4.53 | 0.27 | -0.18 | -0.04 | 2.71 | 5.71 | 3.29 | 0.22 | -0.18 | -1.94 | 2.387 | 0.818 | 59.71 | 21.0 |
| 7.3 | 4.36 | 6.11 | 4.64 | 0.30 | -0.47 | 0.10 | 2.35 | 6.68 | 3.41 | 0.22 | -0.15 | -2.15 | 2.404 | 0.862 | 63.79 | 21.6 |
| 7.4 | 4.44 | 5.35 | 4.64 | 0.38 | -0.48 | 0.24 | 2.65 | 6.35 | 3.47 | 0.27 | -0.30 | -1.80 | 2.363 | 0.880 | 65.98 | 21.6 |
| 7.5 | 4.11 | 5.42 | 4.53 | 0.20 | -0.34 | 0.17 | 2.66 | 7.95 | 3.99 | 0.33 | -0.43 | -2.40 | 2.392 | 1.017 | 77.34 | 22.9 |
| 7.6 | 4.26 | 4.17 | 4.25 | 0.10 | -0.37 | 0.90 | 2.46 | 6.50 | 3.53 | 0.25 | -0.36 | -1.64 | 2.254 | 0.924 | 71.16 | 21.6 |
| 7.7 | 4.45 | 3.50 | 3.97 | -0.12 | -0.23 | 0.89 | 2.56 | 7.14 | 3.81 | 0.45 | -0.50 | -1.78 | 2.234 | 1.008 | 78.67 | 22.6 |
| 7.8 | 4.36 | 2.89 | 3.95 | -0.37 | -0.13 | 1.25 | 2.81 | 6.86 | 3.86 | 0.23 | -0.31 | -1.54 | 2.189 | 1.030 | 81.40 | 23.0 |
| 7.9 | 4.10 | 2.74 | 3.72 | -0.14 | -0.19 | 1.29 | 3.11 | 6.26 | 3.98 | 0.02 | -0.29 | -1.15 | 2.144 | 1.038 | 83.11 | 22.7 |
| 8.0 | 3.71 | 2.12 | 3.11 | -0.28 | 0.00 | 1.37 | 3.03 | 6.01 | 3.86 | -0.06 | -0.21 | -1.04 | 2.027 | 1.061 | 86.00 | 22.3 |
| 8.1 | 3.88 | 2.49 | 3.46 | -0.27 | -0.23 | 1.17 | 3.05 | 6.00 | 3.71 | -0.02 | -0.33 | -1.02 | 2.079 | 1.023 | 83.98 | 21.9 |
| 8.2 | 3.77 | 2.14 | 3.53 | -0.14 | -0.19 | 1.02 | 3.07 | 6.10 | 3.73 | 0.18 | -0.39 | -0.80 | 2.059 | 1.044 | 86.80 | 22.0 |
| 8.3 | 3.81 | 1.71 | 3.49 | -0.21 | -0.50 | 1.15 | 3.25 | 5.99 | 4.00 | -0.23 | -0.19 | -0.73 | 2.042 | 1.080 | 90.87 | 22.7 |
| 8.4 | 3.85 | 2.03 | 3.36 | -0.07 | -0.49 | 1.07 | 3.36 | 5.25 | 3.99 | -0.11 | -0.70 | -0.63 | 2.036 | 1.031 | 87.81 | 21.7 |
| 8.5 | 3.42 | 1.39 | 2.95 | -0.09 | -0.19 | 1.24 | 3.34 | 5.39 | 3.59 | -0.03 | -0.69 | -0.61 | 1.928 | 1.064 | 91.67 | 21.8 |
| 8.6 | 3.19 | 1.41 | 3.10 | -0.24 | -0.18 | 0.94 | 3.70 | 5.39 | 4.28 | 0.05 | -0.85 | -0.55 | 1.964 | 1.135 | 98.96 | 22.7 |
| 8.7 | 3.11 | 1.44 | 2.79 | -0.26 | 0.10 | 1.04 | 3.71 | 5.52 | 3.97 | -0.16 | -0.82 | -0.71 | 1.934 | 1.138 | 100.34 | 22.7 |
| 8.8 | 2.97 | 1.20 | 2.93 | -0.04 | 0.25 | 1.13 | 3.55 | 5.19 | 4.00 | -0.22 | -0.68 | -0.63 | 1.901 | 1.117 | 99.63 | 22.5 |
| 8.9 | 2.81 | 1.15 | 2.74 | -0.01 | 0.16 | 1.14 | 3.40 | 4.98 | 4.00 | -0.16 | -0.61 | -0.35 | 1.861 | 1.108 | 99.98 | 22.0 |
| 9.0 | 2.86 | 0.96 | 2.47 | -0.12 | 0.31 | 1.20 | 3.34 | 4.88 | 4.02 | -0.17 | -0.75 | -0.42 | 1.828 | 1.115 | 101.72 | 22.2 |
| 9.1 | 2.70 | 0.96 | 2.29 | 0.20 | 0.36 | 1.22 | 3.46 | 5.03 | 4.12 | -0.18 | -0.56 | -0.38 | 1.821 | 1.155 | 106.50 | 22.8 |
| 9.2 | 2.52 | 0.08 | 1.70 | 0.22 | 0.43 | 1.26 | 3.07 | 4.83 | 3.68 | -0.08 | -0.37 | -0.14 | 1.666 | 1.158 | 108.00 | 23.0 |
| 9.3 | 2.73 | 0.09 | 2.27 | 0.14 | 0.24 | 1.29 | 3.14 | 4.36 | 3.67 | 0.03 | -0.35 | -0.14 | 1.701 | 1.095 | 103.23 | 22.3 |
| 9.4 | 2.43 | 0.36 | 2.05 | 0.17 | 0.42 | 1.26 | 3.19 | 4.05 | 3.88 | 0.02 | -0.40 | 0.23 | 1.681 | 1.101 | 104.93 | 22.1 |
| 9.5 | 2.50 | 0.10 | 1.90 | 0.05 | 0.37 | 1.11 | 3.15 | 3.91 | 3.72 | 0.09 | -0.25 | 0.15 | 1.642 | 1.094 | 105.33 | 21.9 |
| 9.6 | 2.67 | 0.19 | 1.81 | -0.09 | 0.20 | 1.10 | 3.52 | 4.28 | 4.03 | 0.09 | -0.36 | 0.35 | 1.702 | 1.158 | 112.64 | 23.1 |
| 9.7 | 2.62 | 0.20 | 1.64 | 0.07 | 0.30 | 0.85 | 3.22 | 3.54 | 3.79 | 0.00 | -0.30 | 0.29 | 1.629 | 1.080 | 106.13 | 21.4 |
| 9.8 | 2.61 | 0.45 | 1.50 | 0.17 | 0.31 | 0.87 | 3.45 | 3.74 | 3.67 | -0.14 | -0.42 | 0.45 | 1.650 | 1.097 | 108.93 | 21.5 |
| 9.9 | 2.38 | 0.45 | 1.82 | 0.08 | 0.41 | 0.75 | 3.47 | 3.66 | 3.65 | 0.23 | -0.18 | 0.42 | 1.653 | 1.087 | 109.04 | 20.9 |
| 10.0 | 2.21 | 0.34 | 1.58 | 0.08 | 0.43 | 0.61 | 3.38 | 3.40 | 3.66 | -0.05 | -0.18 | 0.32 | 1.600 | 1.088 | 110.29 | 20.8 |
| 10.1 | 2.07 | 0.45 | 1.50 | 0.05 | 0.42 | 0.55 | 3.34 | 3.06 | 3.20 | -0.02 | -0.14 | 0.32 | 1.550 | 1.033 | 105.71 | 19.3 |
| 10.2 | 2.25 | 0.47 | 1.57 | 0.20 | 0.42 | 0.66 | 3.21 | 3.21 | 3.56 | 0.06 | -0.07 | 0.25 | 1.590 | 1.047 | 108.19 | 19.9 |
| 10.3 | 2.04 | 0.48 | 1.46 | 0.14 | 0.37 | 0.56 | 3.35 | 3.32 | 3.43 | 0.05 | -0.09 | 0.37 | 1.573 | 1.071 | 111.78 | 20.0 |
| 10.4 | 2.19 | 0.33 | 1.42 | 0.12 | 0.29 | 0.57 | 3.40 | 3.03 | 3.50 | 0.05 | 0.08 | 0.49 | 1.561 | 1.060 | 111.70 | 20.1 |
| 10.5 | 1.69 | 0.42 | 1.28 | 0.11 | 0.36 | 0.44 | 3.64 | 3.16 | 3.49 | 0.19 | -0.06 | 0.52 | 1.540 | 1.114 | 118.59 | 20.7 |
| 10.6 | 1.82 | 0.59 | 1.16 | 0.06 | 0.29 | 0.34 | 3.24 | 2.78 | 3.43 | 0.09 | 0.14 | 0.35 | 1.510 | 1.044 | 112.11 | 18.9 |
| 10.7 | 1.83 | 0.66 | 1.17 | 0.17 | 0.17 | 0.35 | 3.37 | 3.12 | 3.44 | 0.16 | 0.18 | 0.48 | 1.541 | 1.074 | 116.45 | 19.4 |
| 10.8 | 1.58 | 0.45 | 0.88 | 0.00 | 0.09 | 0.24 | 3.11 | 3.29 | 3.26 | 0.09 | -0.04 | 0.37 | 1.471 | 1.094 | 119.75 | 19.8 |
| 10.9 | 2.00 | 0.32 | 0.82 | -0.02 | 0.22 | 0.21 | 3.14 | 3.08 | 3.16 | 0.06 | -0.06 | 0.31 | 1.473 | 1.061 | 117.17 | 19.6 |
| 11.0 | 1.82 | 0.32 | 0.78 | 0.04 | 0.22 | 0.21 | 3.43 | 2.85 | 2.90 | 0.16 | 0.02 | 0.27 | 1.446 | 1.057 | 117.82 | 19.3 |
| 11.1 | 1.55 | 0.23 | 0.91 | -0.10 | 0.16 | 0.12 | 3.44 | 2.82 | 2.78 | 0.19 | 0.00 | 0.20 | 1.421 | 1.060 | 119.27 | 19.2 |
| 11.2 | 1.30 | 0.16 | 0.95 | -0.10 | 0.11 | 0.12 | 3.33 | 2.83 | 2.88 | -0.05 | 0.13 | 0.17 | 1.400 | 1.076 | 122.14 | 19.6 |
| 11.3 | 1.19 | 0.33 | 0.94 | -0.11 | 0.03 | 0.25 | 3.20 | 2.69 | 3.05 | 0.04 | 0.02 | 0.25 | 1.398 | 1.065 | 122.01 | 19.2 |
| 11.4 | 1.36 | 0.50 | 0.74 | -0.10 | 0.06 | 0.22 | 2.93 | 2.67 | 2.88 | 0.07 | -0.03 | 0.29 | 1.383 | 1.023 | 118.15 | 18.1 |
| 11.5 | 1.24 | 0.10 | 0.70 | -0.01 | 0.17 | 0.17 | 3.12 | 3.12 | 2.71 | 0.00 | -0.06 | 0.19 | 1.367 | 1.091 | 127.13 | 19.9 |
| 11.6 | 1.28 | 0.20 | 0.85 | -0.10 | 0.13 | 0.16 | 3.23 | 2.85 | 2.70 | 0.01 | 0.05 | 0.20 | 1.380 | 1.061 | 124.75 | 19.2 |
| 11.7 | 1.19 | 0.06 | 0.97 | -0.03 | 0.09 | 0.16 | 3.14 | 2.82 | 2.72 | -0.09 | -0.02 | 0.14 | 1.365 | 1.059 | 125.59 | 19.2 |
| 11.8 | 1.11 | -0.04 | 0.83 | -0.01 | 0.14 | 0.24 | 2.98 | 2.48 | 2.63 | 0.04 | -0.05 | 0.14 | 1.305 | 1.034 | 123.64 | 19.0 |
| 11.9 | 1.10 | -0.04 | 0.88 | -0.11 | 0.16 | 0.17 | 2.96 | 2.50 | 2.58 | -0.05 | 0.00 | 0.19 | 1.305 | 1.027 | 123.89 | 18.8 |
| 12.0 | 0.99 | -0.20 | 0.89 | -0.04 | 0.14 | 0.23 | 2.74 | 2.30 | 2.54 | -0.01 | 0.09 | 0.17 | 1.255 | 1.007 | 122.46 | 18.9 |
| 12.1 | 1.12 | -0.02 | 0.97 | 0.03 | 0.12 | 0.26 | 3.00 | 2.09 | 2.72 | 0.01 | -0.02 | 0.16 | 1.301 | 1.001 | 122.77 | 18.5 |
| 12.2 | 0.83 | 0.03 | 0.67 | -0.05 | 0.17 | 0.26 | 2.71 | 2.01 | 2.81 | 0.01 | 0.00 | 0.31 | 1.238 | 1.012 | 125.18 | 18.8 |
| 12.3 | 1.20 | 0.16 | 0.77 | -0.04 | 0.05 | 0.16 | 2.62 | 2.11 | 2.65 | -0.02 | 0.07 | 0.25 | 1.279 | 0.962 | 119.87 | 17.1 |
| 12.4 | 1.36 | 0.21 | 0.74 | 0.00 | 0.10 | 0.10 | 2.67 | 1.94 | 2.69 | 0.00 | 0.04 | 0.17 | 1.288 | 0.944 | 118.60 | 16.7 |
| 12.5 | 1.34 | 0.18 | 0.69 | -0.01 | 0.14 | 0.14 | 2.99 | 2.01 | 2.50 | 0.05 | 0.09 | 0.24 | 1.295 | 0.967 | 122.52 | 17.3 |
| 12.6 | 1.10 | 0.17 | 0.35 | -0.06 | 0.05 | -0.03 | 2.88 | 1.82 | 2.53 | 0.06 | 0.02 | 0.13 | 1.227 | 0.983 | 125.47 | 17.8 |
| 12.7 | 1.17 | 0.27 | 0.47 | -0.08 | 0.16 | 0.04 | 3.29 | 1.88 | 2.47 | 0.01 | 0.07 | 0.09 | 1.277 | 0.998 | 128.40 | 17.9 |
| 12.8 | 0.61 | 0.26 | 0.34 | -0.03 | -0.10 | 0.18 | 3.25 | 1.83 | 2.43 | 0.03 | 0.15 | 0.17 | 1.212 | 1.034 | 134.09 | 18.8 |
| 12.9 | 0.37 | 0.24 | 0.29 | -0.06 | 0.03 | 0.04 | 2.99 | 1.78 | 2.28 | 0.00 | -0.01 | 0.13 | 1.155 | 1.018 | 133.04 | 18.7 |
| 13.0 | 0.40 | 0.33 | 0.18 | -0.06 | 0.11 | 0.02 | 3.20 | 1.81 | 2.34 | 0.02 | -0.03 | 0.16 | 1.177 | 1.040 | 137.06 | 19.0 |
| 13.1 | 0.20 | 0.34 | 0.28 | -0.10 | 0.07 | 0.09 | 2.83 | 1.73 | 2.07 | 0.01 | -0.01 | 0.02 | 1.118 | 0.988 | 131.23 | 18.0 |
| 13.2 | 0.25 | 0.35 | 0.34 | -0.05 | 0.08 | 0.13 | 2.46 | 1.62 | 1.97 | -0.08 | -0.04 | 0.14 | 1.084 | 0.929 | 124.33 | 16.7 |
| 13.3 | 0.45 | 0.53 | 0.35 | -0.06 | 0.12 | 0.10 | 2.32 | 1.50 | 1.88 | -0.02 | 0.06 | 0.02 | 1.094 | 0.868 | 116.95 | 14.8 |
| 13.4 | 0.53 | 0.64 | 0.46 | 0.03 | 0.01 | 0.12 | 2.47 | 1.67 | 1.92 | -0.06 | 0.01 | 0.01 | 1.148 | 0.880 | 119.51 | 14.7 |
| 13.5 | 0.54 | 0.63 | 0.45 | -0.02 | 0.04 | 0.18 | 2.54 | 1.84 | 1.94 | 0.00 | -0.06 | 0.00 | 1.164 | 0.904 | 123.64 | 15.4 |
| 13.6 | 0.27 | 0.41 | 0.42 | -0.05 | 0.08 | 0.25 | 2.62 | 1.86 | 1.93 | -0.06 | -0.01 | 0.09 | 1.126 | 0.949 | 130.85 | 17.0 |
| 13.7 | 0.05 | 0.41 | 0.32 | -0.01 | 0.14 | 0.15 | 2.40 | 1.83 | 1.98 | -0.09 | 0.00 | 0.13 | 1.083 | 0.955 | 132.65 | 17.5 |
| 13.8 | 0.06 | 0.50 | 0.38 | 0.06 | 0.06 | 0.16 | 2.39 | 1.78 | 1.76 | -0.06 | 0.02 | 0.12 | 1.075 | 0.918 | 128.44 | 16.5 |
| 13.9 | 0.03 | 0.46 | 0.48 | 0.04 | 0.09 | 0.19 | 2.03 | 1.83 | 1.71 | -0.04 | 0.00 | 0.22 | 1.051 | 0.884 | 124.58 | 16.0 |
| 14.0 | 0.13 | 0.34 | 0.42 | -0.01 | 0.08 | 0.09 | 2.10 | 2.03 | 1.97 | 0.09 | 0.00 | 0.33 | 1.084 | 0.937 | 132.90 | 17.0 |
| 14.1 | 0.27 | 0.36 | 0.48 | -0.03 | 0.12 | 0.00 | 2.11 | 1.88 | 1.78 | -0.01 | -0.04 | 0.19 | 1.080 | 0.891 | 127.39 | 15.6 |
| 14.2 | 0.12 | 0.16 | 0.33 | -0.04 | 0.17 | 0.06 | 1.91 | 1.71 | 1.60 | -0.02 | 0.02 | 0.13 | 0.989 | 0.880 | 126.67 | 16.4 |
| 14.5 | 0.23 | 0.28 | 0.66 | 0.06 | 0.12 | 0.15 | 1.81 | 1.59 | 1.68 | 0.02 | 0.13 | 0.00 | 1.031 | 0.821 | 120.72 | 14.4 |
| 15.0 | 0.28 | 0.34 | 0.54 | 0.02 | 0.09 | 0.04 | 1.58 | 1.36 | 1.54 | 0.01 | 0.07 | 0.09 | 0.982 | 0.760 | 115.57 | 13.0 |
| 15.5 | 0.42 | 0.44 | 0.52 | 0.00 | -0.05 | 0.10 | 1.60 | 1.24 | 1.35 | -0.01 | 0.24 | 0.08 | 0.984 | 0.711 | 111.67 | 11.4 |
| 16.0 | 0.35 | 0.54 | 0.72 | 0.10 | -0.02 | 0.04 | 1.38 | 1.23 | 1.26 | 0.03 | 0.04 | 0.17 | 0.983 | 0.657 | 106.48 | 10.0 |
| 16.5 | 0.48 | 0.73 | 0.77 | -0.03 | -0.16 | -0.01 | 1.26 | 1.08 | 1.34 | 0.02 | 0.00 | 0.13 | 1.014 | 0.605 | 101.12 | 8.5 |
| 17.0 | 0.51 | 0.63 | 0.69 | 0.02 | -0.14 | -0.06 | 1.27 | 1.26 | 1.38 | 0.08 | 0.02 | 0.04 | 1.012 | 0.644 | 110.95 | 9.4 |
| 17.5 | 0.68 | 0.69 | 0.78 | -0.02 | -0.16 | 0.06 | 1.20 | 1.19 | 1.42 | 0.05 | -0.03 | -0.01 | 1.043 | 0.608 | 107.83 | 8.3 |
| 18.0 | 0.53 | 0.78 | 0.68 | -0.03 | -0.14 | -0.02 | 1.31 | 1.11 | 1.34 | 0.06 | -0.11 | 0.13 | 1.019 | 0.614 | 112.03 | 8.6 |
| 18.5 | 0.62 | 0.88 | 0.76 | -0.06 | -0.10 | -0.06 | 1.35 | 1.31 | 1.42 | 0.04 | -0.14 | 0.10 | 1.074 | 0.634 | 118.80 | 8.8 |
| 19.0 | 0.49 | 0.90 | 0.68 | -0.10 | -0.01 | -0.06 | 1.23 | 1.35 | 1.47 | 0.04 | -0.07 | 0.02 | 1.050 | 0.642 | 123.55 | 9.2 |
| 19.5 | 0.61 | 0.83 | 0.51 | -0.08 | 0.00 | -0.06 | 1.24 | 1.37 | 1.45 | 0.03 | -0.03 | 0.05 | 1.037 | 0.652 | 128.90 | 9.5 |
| 20.0 | 0.48 | 0.70 | 0.55 | -0.03 | 0.03 | -0.02 | 1.11 | 1.43 | 1.27 | -0.05 | -0.12 | -0.06 | 0.992 | 0.639 | 129.43 | 9.4 |
| 20.5 | 0.46 | 0.68 | 0.57 | -0.02 | -0.01 | -0.05 | 1.11 | 1.50 | 1.26 | -0.03 | -0.15 | -0.03 | 0.996 | 0.648 | 134.70 | 9.6 |
| 21.0 | 0.38 | 0.38 | 0.36 | -0.03 | 0.08 | 0.02 | 1.12 | 1.47 | 1.36 | -0.06 | -0.16 | -0.08 | 0.932 | 0.706 | 150.26 | 11.8 |
| 21.5 | 0.43 | 0.36 | 0.39 | 0.04 | 0.04 | -0.01 | 1.06 | 1.43 | 1.20 | -0.02 | -0.13 | 0.00 | 0.917 | 0.670 | 146.03 | 11.0 |
| 22.0 | 0.47 | 0.18 | 0.38 | 0.00 | 0.07 | -0.04 | 0.97 | 1.30 | 1.06 | 0.03 | -0.08 | -0.07 | 0.869 | 0.640 | 142.79 | 11.0 |
| 22.5 | 0.44 | 0.30 | 0.27 | -0.04 | 0.09 | -0.02 | 1.00 | 1.18 | 0.99 | 0.00 | -0.05 | -0.10 | 0.850 | 0.622 | 141.87 | 10.8 |
| 23.0 | 0.37 | 0.17 | 0.25 | -0.04 | 0.11 | 0.08 | 0.87 | 0.93 | 0.91 | -0.03 | -0.03 | -0.03 | 0.777 | 0.582 | 135.73 | 11.3 |
| 23.5 | 0.43 | 0.31 | 0.33 | 0.00 | 0.07 | 0.05 | 0.88 | 0.97 | 0.88 | -0.01 | 0.02 | -0.06 | 0.816 | 0.557 | 132.58 | 9.6 |
| 24.0 | 0.35 | 0.26 | 0.35 | 0.01 | 0.04 | 0.12 | 0.81 | 0.93 | 0.78 | 0.00 | -0.01 | -0.02 | 0.781 | 0.538 | 130.82 | 9.8 |

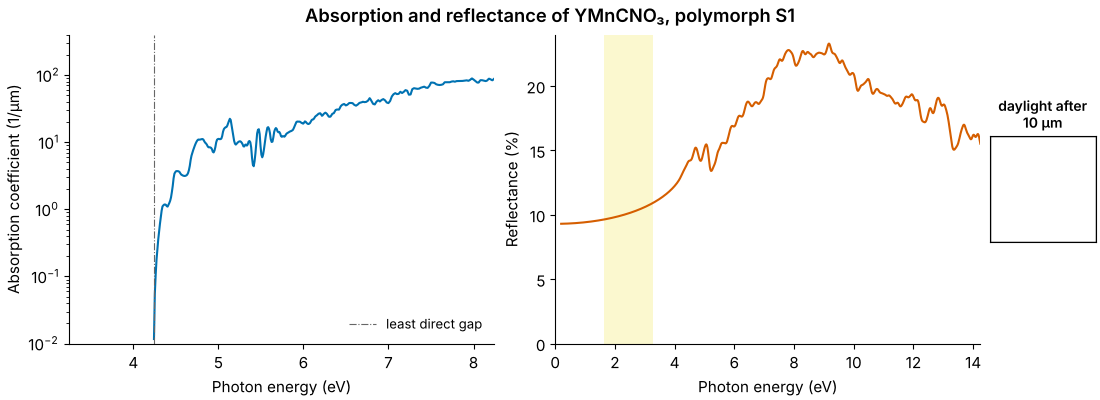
The absorption coefficient of the mean permittivity (left), and the reflectance face on as a mean over polarisations, smoothed by 0.05 eV (middle), moved up by 1.02 eV to HSE06's gap. Yellow marks the visible range. The square is the colour of daylight after 10 µm of the crystal, with no loss to reflection.

Daylight that has passed 10 µm of the crystal has the CIELAB coordinates L* 100, a* 0, b* 0, which is colourless. With no shift it has L* 100, a* 0, b* 0, which is colourless. Daylight and the eye are the CIE's standards, D65 and the observer of 1931. Excitons, which are left out, absorb below the gap, and so could colour it.

These are the most prominent peaks of the mean ε₂ between bands below 14 eV, after smoothing by 0.1 eV. The shares are those of the transitions within 0.25 eV of each, by the shells on which they start and end.

| Energy (eV) | ε₂ | Largest shares |
| --- | --- | --- |
| 5.10 | 1.16 | Mn d → Mn d 23%, O p → Mn d 12% and Mn d → Y d 12% |
| 7.78 | 4.45 | O p → Mn d 19%, O p → Y d 12% and Mn d → Mn d 11% |

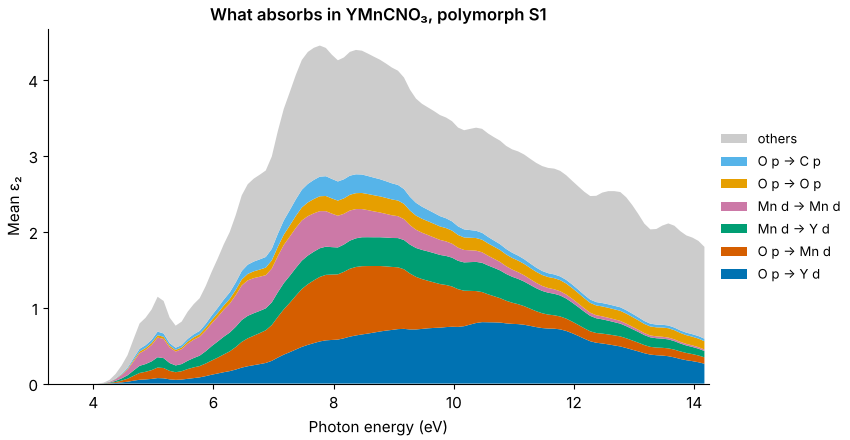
The mean ε₂, moved up by 1.02 eV to HSE06's gap, smoothed by 0.1 eV and split by the shells on which its transitions start and end. The shares are those at the coarser mesh's points, by the states' weights in the atoms' spheres.

#### Energy loss and films

A fast electron loses energy in proportion to −Im(1/ε), which peaks at a plasmon, where ε₁ passes through zero. A peak at which ε₁ stays far from zero comes from transitions between bands, and the main plasmon can lie above the range shown. Local fields, which are left out, move such peaks, and transitions above 30 eV count here only by their static part. The curve is highest near the end of its range, and isn't reliable there, since local fields can damp such a rise strongly and the calculated bands are running out.

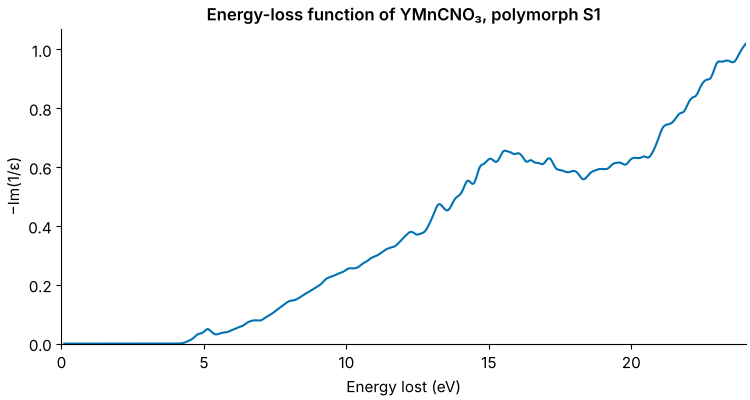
The loss function of the mean permittivity, as fast electrons would see it at small angles, moved up by 1.02 eV to HSE06's gap, smoothed by 0.1 eV.

A free-standing film of thickness d passes the share |(1 − r²) e^(iδ) / (1 − r² e^(2iδ))|² of the light, with r = (√ε − 1)/(√ε + 1) and δ = 2π √ε d/λ. The table gives it in %, for the mean permittivity.

| Wavelength (nm) | 50 nm | 200 nm | 1000 nm |
| --- | --- | --- | --- |
| 193 | 13.5 | 0.1 | 0.0 |
| 248 | 48.9 | 7.5 | 0.0 |
| 355 | 64.5 | 75.7 | 69.3 |
| 405 | 65.0 | 98.7 | 78.7 |
| 486 | 68.5 | 68.4 | 99.9 |
| 589 | 73.7 | 75.4 | 67.2 |
| 656 | 76.8 | 89.4 | 88.7 |
| 1064 | 88.5 | 77.6 | 68.9 |
| 1550 | 94.0 | 68.6 | 69.5 |
| 2500 | 97.6 | 76.9 | 68.7 |

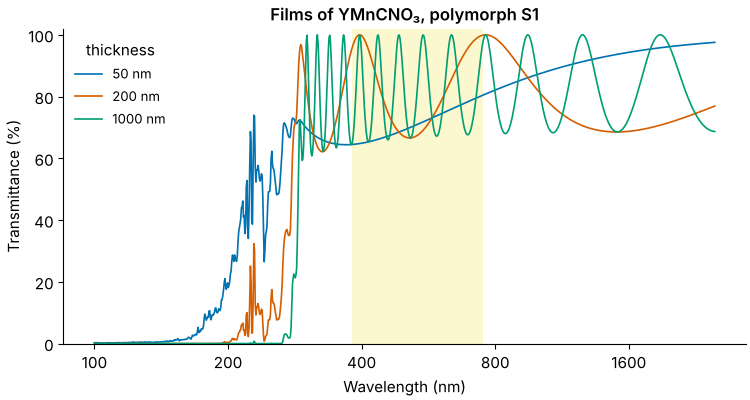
The transmittance of free-standing films of fine grains, with their interference fringes, moved up by 1.02 eV to HSE06's gap. Yellow marks the visible range.

#### Refractive index

Under the gap the principal indices are the roots of the tensor's eigenvalues, and the birefringence is the greatest less the least. The lattice's part, which lowers the index in the infrared, is left out.

| Wavelength (nm) | Least | Middle | Greatest | Mean | Birefringence |
| --- | --- | --- | --- | --- | --- |
| 355 | 1.876 | 1.935 | 2.212 | 2.008 | 0.336 |
| 405 | 1.847 | 1.904 | 2.157 | 1.970 | 0.310 |
| 486 | 1.822 | 1.878 | 2.111 | 1.937 | 0.290 |
| 589 | 1.806 | 1.860 | 2.082 | 1.916 | 0.277 |
| 656 | 1.799 | 1.853 | 2.071 | 1.908 | 0.272 |
| 1064 | 1.784 | 1.837 | 2.044 | 1.888 | 0.260 |
| 1550 | 1.779 | 1.832 | 2.035 | 1.882 | 0.256 |
| 2500 | 1.776 | 1.829 | 2.031 | 1.879 | 0.254 |
| 5000 | 1.775 | 1.828 | 2.029 | 1.877 | 0.253 |

The Abbe number is (n₅₈₉ − 1)/(n₄₈₆ − n₆₅₆) = 0.9160/0.02915 = 31. Infrared phonons and excitons, which are missing, would both lower it.

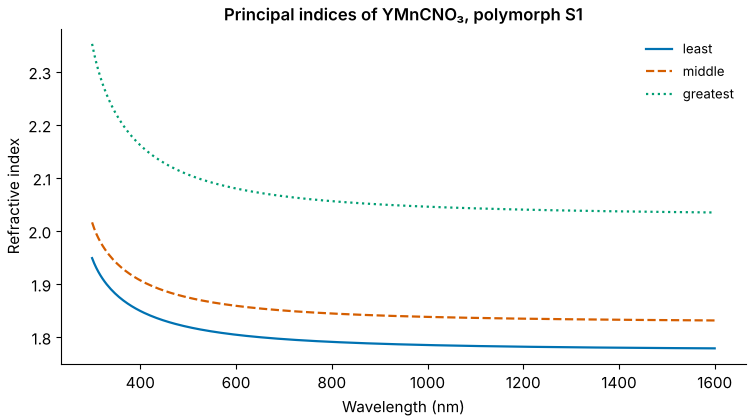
The three principal refractive indices where the crystal doesn't absorb by direct transitions, moved up by 1.02 eV to HSE06's gap. The lattice's part is left out.

Up to 3.18 eV the mean permittivity fits Sellmeier's form n² = 2.1346 + 1.3995 λ²/(λ² − 0.03382), with λ in µm, and misses by 2.1e-04 as a root mean square. From it come the group index, n − λ dn/dλ, and the dispersion of the group velocity, λ³/(2πc²) d²n/dλ². The lattice's part, which turns the dispersion negative in the infrared, is left out.

| Wavelength (nm) | Index | Group index | Dispersion (fs²/mm) |
| --- | --- | --- | --- |
| 405 | 1.974 | 2.206 | 652 |
| 486 | 1.941 | 2.082 | 435 |
| 589 | 1.920 | 2.007 | 308 |
| 656 | 1.911 | 1.979 | 260 |
| 1064 | 1.891 | 1.915 | 138 |
| 1550 | 1.885 | 1.896 | 90 |
| 2500 | 1.882 | 1.886 | 54 |

#### Error bars

Each value was found again from the coarser mesh's spectrum, and with the gap raised by its own error bar. Its error bar is the root of the sum of the two changes' squares. That covers the sampling of the Brillouin zone alone. The last column has each value with r²SCAN+rVV10+U's own gap, and so shows how much it hangs on the functional. Neither covers excitons, local fields or the lattice's motion.

|  | Finer mesh | Coarser mesh | Gap raised by its error bar | ± | With no shift |
| --- | --- | --- | --- | --- | --- |
| Mean electronic permittivity after the shift | 3.534 | 3.575 | 3.526 | 0.042 | 3.836 |
| Least principal permittivity | 3.150 | 3.176 | 3.144 | 0.027 | 3.385 |
| Greatest principal permittivity | 4.113 | 4.176 | 4.102 | 0.064 | 4.524 |
| Mean index at 589 nm | 1.9160 | 1.9269 | 1.9133 | 0.0112 | 2.0173 |
| Birefringence at 589 nm without local fields | 0.2765 | 0.2852 | 0.2753 | 0.0088 | 0.3279 |
| Abbe number | 31.4 | 31.6 | 31.8 | 0.4 | 19.8 |
| Energy at which absorption first reaches 1 per µm (eV) | 4.335 | 4.359 | 4.370 | 0.042 | 3.410 |
| Absorption 0.5 eV above the least direct gap (1/µm) | 10.16 | 14.01 | 10.17 | 3.85 | 7.88 |
| Absorption 1 eV above the least direct gap (1/µm) | 10.25 | 10.35 | 10.24 | 0.10 | 8.15 |
| Reflectance at 589 nm (%) | 9.87 | 10.03 | 9.83 | 0.17 | 11.36 |

The error bar of HSE06's gaps is the 0.0316 eV between its two meshes, and covers the mesh alone.

#### Limits

The least gap is 0.31 eV under the least direct one, and absorption between the two, which needs a phonon, is left out.

The shift rests on HSE06. Another hybrid can give another gap, which the error bars don't cover.

Local fields differ between the axes, so they can change the birefringence by far more than its error bar here. A self-consistent response to a field includes them, and this spectrum doesn't.

Transitions within an open shell (d–d or f–f), which are weak but can set a crystal's colour, aren't described by independent electrons. Nor are the multiplets and the pull of a hole left in such a shell, so an edge that starts on one is rough.



Further known sources of error: the limited number of empty bands.

## Carrier masses of YMnCNO3 (S1)

The bands are VASP's, in r²SCAN, with a Hubbard U where the polymorph has one.

The values are those of state S1, which stands for the polymorph.

### The bands

The cell, in Å, is the one relaxed in r²SCAN+rVV10, with 28 atoms. Tensors below are in its Cartesian frame, directions in square brackets are the nearest short multiples of its vectors, within 8°, and k-points are fractions of its reciprocal vectors.

```
    3.6143     0.0114    -0.0096
   -1.7066     8.6719    -0.0083
   -1.6980    -1.5752    11.0446
```

The density was found in r²SCAN+U without spin–orbit coupling, in VASP, with plane waves to 500 eV on a 7×3×3 mesh. rVV10, which serves the forces, is left out. U − J is 1.8 eV on Mn d, as fixed by matching HSE06's moment in this compound. The moments were started opposed, as in the lowest of the calculated orders, and the cell ended with 0.0 μB. That state is kept at every temperature.

VASP printed these iterations, with the energy, its change and the residuals:

```
       N       E                     dE             d eps       ncg     rms          rms(c)
DAV:   1     0.450925687751E+04    0.45093E+04   -0.93628E+04 19544   0.195E+03
DAV:   2     0.573076863167E+03   -0.39362E+04   -0.38140E+04 23628   0.100E+03
DAV:   3    -0.255455674481E+03   -0.82853E+03   -0.76470E+03 30200   0.492E+02
DAV:   4    -0.423715170937E+03   -0.16826E+03   -0.15981E+03 33604   0.289E+02
DAV:   5    -0.451040431229E+03   -0.27325E+02   -0.26585E+02 33608   0.134E+02
DAV:   6    -0.456697733125E+03   -0.56573E+01   -0.54841E+01 33328   0.463E+01    0.840E+01
DAV:   7    -0.356809989810E+03    0.99888E+02   -0.99207E+01 29616   0.990E+01    0.613E+01
DAV:   8    -0.350502062080E+03    0.63079E+01   -0.48653E+01 32408   0.496E+01    0.539E+01
DAV:   9    -0.350700965620E+03   -0.19890E+00   -0.17737E+01 32344   0.291E+01    0.395E+01
DAV:  10    -0.350700094904E+03    0.87072E-03   -0.42544E+00 30032   0.402E+01    0.115E+01
DAV:  11    -0.350887597652E+03   -0.18750E+00   -0.14401E+00 31920   0.745E+00    0.279E+00
DAV:  12    -0.350815844937E+03    0.71753E-01   -0.74833E-01 31560   0.142E+01    0.189E+00
DAV:  13    -0.350813041148E+03    0.28038E-02   -0.13975E-01 31312   0.326E+00    0.979E-01
DAV:  14    -0.350814002308E+03   -0.96116E-03   -0.59005E-02 31408   0.321E+00    0.822E-01
DAV:  15    -0.350813285357E+03    0.71695E-03   -0.99669E-03 30456   0.675E-01    0.497E-01
DAV:  16    -0.350812642803E+03    0.64255E-03   -0.10503E-02 31592   0.139E+00    0.211E-01
DAV:  17    -0.350812834083E+03   -0.19128E-03   -0.23825E-03 26616   0.298E-01    0.147E-01
DAV:  18    -0.350812732291E+03    0.10179E-03   -0.37677E-04 20840   0.244E-01    0.128E-01
DAV:  19    -0.350812721291E+03    0.11001E-04   -0.69137E-04 21672   0.180E-01    0.408E-02
DAV:  20    -0.350812719624E+03    0.16668E-05   -0.10400E-04 15176   0.988E-02    0.453E-02
DAV:  21    -0.350812697677E+03    0.21947E-04   -0.37123E-05 13824   0.112E-01    0.179E-02
DAV:  22    -0.350812698720E+03   -0.10432E-05   -0.33536E-05 13824   0.103E-01
   1 F= -.35081270E+03 E0= -.35081270E+03  d E =-.169136E-13  mag=    -0.0000
```

Transport needs the bands' slopes within a few kT of each edge, which a uniform mesh smooths over where a valley is narrow. So the levels were found on a 12×6×4 mesh, and its spacing was then halved, up to three times, wherever a band bends sharply near an edge. That gave 180 distinct k-points, 148 of them on the uniform mesh. 6 valence and 18 conduction levels come within 1.2 eV of the edges, and BoltzTraP2 fitted each by a Fourier series that reaches 95 Å in real space. The density, the levels and the fit took 8086 s on 16 CPUs (Intel Xeon @ 2.80GHz).

These are the levels in eV that VASP returned at the 160 k-points that come nearest to either edge, with the nearest first. V1 is the highest valence level and C1 the lowest conduction level.

| k | V3 | V2 | V1 | C1 | C2 | C3 |
| --- | --- | --- | --- | --- | --- | --- |
| (0.5, 0.5, 0.5) | 4.0810 | 4.4258 | 4.4258 | 7.6689 | 7.6690 | 7.9256 |
| (0, 0, 0) | 3.9122 | 4.0136 | 4.0136 | 7.3962 | 7.3963 | 8.0028 |
| (0.5, 0.5, 0.25) | 4.0719 | 4.4254 | 4.4254 | 7.7021 | 7.7022 | 7.9718 |
| (0.5, 0.5, 0) | 4.0626 | 4.4251 | 4.4251 | 7.7437 | 7.7437 | 8.0293 |
| (0.5, 0.333, 0.25) | 4.0703 | 4.4220 | 4.4220 | 7.7359 | 7.7360 | 7.9523 |
| (0.5, 0.333, 0.5) | 4.0796 | 4.4220 | 4.4220 | 7.6998 | 7.6998 | 7.9103 |
| (0.5, 0.333, 0) | 4.0617 | 4.4213 | 4.4213 | 7.7707 | 7.7708 | 7.9864 |
| (0.5, 0.333, −0.25) | 4.0711 | 4.4212 | 4.4212 | 7.7277 | 7.7278 | 7.9335 |
| (0.5, 0.167, 0.5) | 4.0769 | 4.4143 | 4.4143 | 7.7519 | 7.7519 | 7.8790 |
| (0.5, 0.167, 0.25) | 4.0680 | 4.4141 | 4.4141 | 7.7794 | 7.7796 | 7.9117 |
| (0.5, 0.167, −0.25) | 4.0688 | 4.4134 | 4.4134 | 7.7801 | 7.7801 | 7.8715 |
| (0.5, 0.167, 0) | 4.0598 | 4.4133 | 4.4133 | 7.8108 | 7.8108 | 7.9069 |
| (0.5, 0, 0.5) | 4.0757 | 4.4103 | 4.4103 | 7.7675 | 7.7676 | 7.8662 |
| (0.5, 0, 0.25) | 4.0673 | 4.4097 | 4.4097 | 7.7857 | 7.7858 | 7.8795 |
| (0.5, 0, 0) | 4.0589 | 4.4092 | 4.4092 | 7.8044 | 7.8044 | 7.8984 |
| (0.417, 0.5, 0.25) | 4.0596 | 4.4080 | 4.4080 | 7.7167 | 7.7168 | 7.9335 |
| (0.417, −0.333, 0.25) | 4.0639 | 4.4080 | 4.4080 | 7.6936 | 7.6936 | 7.9495 |
| (0.417, −0.333, 0) | 4.0544 | 4.4077 | 4.4077 | 7.7482 | 7.7483 | 7.9691 |
| (0.417, −0.333, 0.5) | 4.0720 | 4.4075 | 4.4075 | 7.6703 | 7.6703 | 7.9099 |
| (0.417, −0.333, −0.25) | 4.0627 | 4.4071 | 4.4071 | 7.7185 | 7.7185 | 7.9230 |
| (0.417, 0.5, 0) | 4.0505 | 4.4070 | 4.4070 | 7.7588 | 7.7589 | 7.9658 |
| (0.417, 0.5, 0.5) | 4.0676 | 4.4069 | 4.4069 | 7.6922 | 7.6922 | 7.8873 |
| (0.417, 0.5, −0.25) | 4.0585 | 4.4057 | 4.4057 | 7.7291 | 7.7291 | 7.9095 |
| (0, 0.083, 0) | 3.9150 | 4.0210 | 4.0210 | 7.4172 | 7.4172 | 7.9998 |
| (0.042, 0, 0) | 3.9148 | 4.0249 | 4.0249 | 7.4174 | 7.4175 | 8.0061 |
| (0, 0, 0.125) | 3.9108 | 4.0122 | 4.0122 | 7.4198 | 7.4199 | 7.9805 |
| (0.417, 0.333, 0.25) | 4.0549 | 4.4011 | 4.4011 | 7.7873 | 7.7873 | 7.8997 |
| (0.417, −0.167, 0.5) | 4.0721 | 4.4011 | 4.4011 | 7.6919 | 7.6919 | 7.9106 |
| (0.417, −0.167, 0.25) | 4.0634 | 4.4009 | 4.4009 | 7.7228 | 7.7229 | 7.9237 |
| (0.417, 0.333, 0.5) | 4.0632 | 4.4000 | 4.4000 | 7.7633 | 7.7633 | 7.8534 |
| (0.417, −0.167, −0.25) | 4.0640 | 4.3998 | 4.3998 | 7.7350 | 7.7351 | 7.9152 |
| (0.417, −0.167, 0) | 4.0553 | 4.3997 | 4.3997 | 7.7772 | 7.7772 | 7.9261 |
| (0.417, 0.333, 0) | 4.0474 | 4.3985 | 4.3985 | 7.8133 | 7.8134 | 7.9138 |
| (0.417, 0.333, −0.25) | 4.0558 | 4.3973 | 4.3973 | 7.7895 | 7.7896 | 7.8582 |
| (0.417, 0, 0.5) | 4.0677 | 4.3940 | 4.3940 | 7.7340 | 7.7341 | 7.8975 |
| (0.417, 0.167, 0.25) | 4.0544 | 4.3940 | 4.3940 | 7.8232 | 7.8232 | 7.8829 |
| (0.417, 0, 0.25) | 4.0587 | 4.3937 | 4.3937 | 7.7786 | 7.7786 | 7.8926 |
| (0.417, 0.167, 0.5) | 4.0633 | 4.3934 | 4.3934 | 7.7827 | 7.7828 | 7.8653 |
| (0.042, −0.083, 0) | 3.9133 | 4.0321 | 4.0321 | 7.4288 | 7.4289 | 7.9953 |
| (0.417, 0, −0.25) | 4.0614 | 4.3910 | 4.3910 | 7.7496 | 7.7497 | 7.9052 |
| (0.417, 0, 0) | 4.0523 | 4.3909 | 4.3909 | 7.8034 | 7.8034 | 7.8934 |
| (0.417, 0.167, 0) | 4.0483 | 4.3904 | 4.3904 | 7.8290 | 7.8290 | 7.8842 |
| (0.417, 0.167, −0.25) | 4.0573 | 4.3898 | 4.3898 | 7.7865 | 7.7866 | 7.8691 |
| (0.042, 0, −0.125) | 3.9148 | 4.0234 | 4.0234 | 7.4323 | 7.4324 | 7.9970 |
| (0, 0.083, −0.125) | 3.9146 | 4.0190 | 4.0190 | 7.4353 | 7.4353 | 7.9693 |
| (0, 0.083, 0.125) | 3.9108 | 4.0225 | 4.0225 | 7.4451 | 7.4452 | 7.9900 |
| (0.042, 0.083, 0) | 3.9214 | 4.0323 | 4.0323 | 7.4472 | 7.4475 | 8.0129 |
| (0.042, −0.083, −0.125) | 3.9106 | 4.0333 | 4.0333 | 7.4482 | 7.4482 | 7.9969 |
| (0.042, 0, 0.125) | 3.9128 | 4.0234 | 4.0234 | 7.4483 | 7.4483 | 7.9727 |
| (0.042, −0.083, 0.125) | 3.9127 | 4.0296 | 4.0296 | 7.4544 | 7.4544 | 7.9553 |
| (0.333, 0.5, 0.25) | 4.0276 | 4.3601 | 4.3601 | 7.7647 | 7.7648 | 7.8869 |
| (0.333, 0.5, 0) | 4.0199 | 4.3590 | 4.3590 | 7.7970 | 7.7970 | 7.9228 |
| (0.333, −0.333, 0) | 4.0224 | 4.3588 | 4.3588 | 7.7767 | 7.7770 | 7.8992 |
| (0.333, 0.5, 0.5) | 4.0329 | 4.3585 | 4.3585 | 7.7498 | 7.7498 | 7.8438 |
| (0.333, −0.333, 0.25) | 4.0314 | 4.3578 | 4.3578 | 7.7174 | 7.7175 | 7.8951 |
| (0.333, −0.333, −0.25) | 4.0281 | 4.3574 | 4.3574 | 7.7475 | 7.7475 | 7.8676 |
| (0.333, 0.5, −0.25) | 4.0254 | 4.3573 | 4.3573 | 7.7825 | 7.7825 | 7.8610 |
| (0.333, −0.333, 0.5) | 4.0370 | 4.3565 | 4.3565 | 7.6952 | 7.6953 | 7.8670 |
| (0.333, 0.333, 0.25) | 4.0277 | 4.3530 | 4.3530 | 7.8281 | 7.8282 | 7.8958 |
| (0.333, 0.333, 0.5) | 4.0348 | 4.3522 | 4.3522 | 7.8008 | 7.8008 | 7.8533 |
| (0.333, 0.333, 0) | 4.0215 | 4.3503 | 4.3503 | 7.8480 | 7.8480 | 7.8961 |
| (0.333, −0.167, 0) | 4.0264 | 4.3495 | 4.3495 | 7.7951 | 7.7951 | 7.8755 |
| (0.333, 0.333, −0.25) | 4.0286 | 4.3494 | 4.3494 | 7.8203 | 7.8204 | 7.8497 |
| (0.333, −0.167, −0.25) | 4.0339 | 4.3494 | 4.3494 | 7.7321 | 7.7322 | 7.8801 |
| (0.333, −0.167, 0.25) | 4.0352 | 4.3478 | 4.3478 | 7.7214 | 7.7215 | 7.9096 |
| (0.333, −0.167, 0.5) | 4.0428 | 4.3478 | 4.3478 | 7.6833 | 7.6834 | 7.8955 |
| (0.083, 0, 0) | 3.9218 | 4.0567 | 4.0567 | 7.4770 | 7.4773 | 8.0129 |
| (0, 0.167, 0) | 3.9226 | 4.0406 | 4.0406 | 7.4782 | 7.4783 | 7.9925 |
| (0.333, 0.167, 0.5) | 4.0407 | 4.3434 | 4.3434 | 7.7644 | 7.7644 | 7.9209 |
| (0.083, −0.083, 0) | 3.9174 | 4.0625 | 4.0625 | 7.4786 | 7.4786 | 7.9971 |
| (0.333, 0.167, 0.25) | 4.0317 | 4.3429 | 4.3429 | 7.8283 | 7.8285 | 7.9213 |
| (0.333, 0, 0.5) | 4.0446 | 4.3410 | 4.3410 | 7.7127 | 7.7128 | 7.9267 |
| (0.333, 0.167, −0.25) | 4.0345 | 4.3410 | 4.3410 | 7.7664 | 7.7664 | 7.9151 |
| (0.333, 0, −0.25) | 4.0371 | 4.3409 | 4.3409 | 7.7334 | 7.7337 | 7.9187 |
| (0.333, 0.167, 0) | 4.0256 | 4.3406 | 4.3406 | 7.8418 | 7.8420 | 7.8984 |
| (0.042, 0.083, 0.125) | 3.9160 | 4.0344 | 4.0344 | 7.4817 | 7.4818 | 7.9913 |
| (0.083, 0, −0.125) | 3.9242 | 4.0544 | 4.0544 | 7.4817 | 7.4817 | 8.0178 |
| (0.333, 0, 0.25) | 4.0354 | 4.3401 | 4.3401 | 7.7720 | 7.7721 | 7.9217 |
| (0.333, 0, 0) | 4.0280 | 4.3400 | 4.3400 | 7.8190 | 7.8190 | 7.8871 |
| (0, 0, 0.25) | 3.9074 | 4.0090 | 4.0090 | 7.4859 | 7.4860 | 7.9197 |
| (0.042, 0, −0.25) | 3.9130 | 4.0199 | 4.0199 | 7.4901 | 7.4902 | 7.9422 |
| (0, 0.083, −0.25) | 3.9097 | 4.0174 | 4.0174 | 7.4971 | 7.4972 | 7.9093 |
| (0.042, −0.083, −0.25) | 3.9060 | 4.0324 | 4.0324 | 7.5073 | 7.5073 | 7.9489 |
| (0.083, −0.083, 0.125) | 3.9171 | 4.0596 | 4.0596 | 7.5109 | 7.5109 | 7.9464 |
| (0, 0.083, 0.25) | 3.9044 | 4.0225 | 4.0225 | 7.5119 | 7.5119 | 7.9355 |
| (0.083, 0.083, −0.125) | 3.9352 | 4.0601 | 4.0601 | 7.5135 | 7.5135 | 8.0249 |
| (0.083, 0.083, 0) | 3.9305 | 4.0648 | 4.0648 | 7.5139 | 7.5142 | 8.0260 |
| (0.083, 0, 0.125) | 3.9197 | 4.0558 | 4.0558 | 7.5140 | 7.5140 | 7.9680 |
| (0.083, −0.167, 0) | 3.9178 | 4.0800 | 4.0800 | 7.5183 | 7.5184 | 7.9848 |
| (0.042, 0, 0.25) | 3.9102 | 4.0199 | 4.0199 | 7.5189 | 7.5189 | 7.9067 |
| (0.042, −0.083, 0.25) | 3.9089 | 4.0271 | 4.0271 | 7.5215 | 7.5215 | 7.8903 |
| (0.25, 0.5, 0.25) | 3.9864 | 4.2959 | 4.2959 | 7.8054 | 7.8056 | 7.9061 |
| (0.25, 0.5, 0.5) | 3.9886 | 4.2958 | 4.2958 | 7.7972 | 7.7973 | 7.8651 |
| (0.083, 0, −0.25) | 3.9257 | 4.0499 | 4.0499 | 7.5264 | 7.5264 | 7.9730 |
| (0.25, 0.5, 0) | 3.9838 | 4.2946 | 4.2946 | 7.8325 | 7.8326 | 7.9461 |
| (0.25, 0.5, −0.25) | 3.9862 | 4.2943 | 4.2943 | 7.8288 | 7.8289 | 7.8756 |
| (0.25, 0.333, 0.25) | 3.9941 | 4.2888 | 4.2888 | 7.8520 | 7.8521 | 7.9511 |
| (0.25, 0.333, 0) | 3.9919 | 4.2873 | 4.2873 | 7.8820 | 7.8821 | 7.9265 |
| (0.25, 0.333, 0.5) | 4.0017 | 4.2868 | 4.2868 | 7.8182 | 7.8182 | 7.9084 |
| (0.25, −0.333, −0.25) | 3.9797 | 4.2857 | 4.2857 | 7.7701 | 7.7701 | 7.8850 |
| (0.25, −0.333, 0) | 3.9783 | 4.2854 | 4.2854 | 7.8125 | 7.8129 | 7.8863 |
| (0.25, 0.333, −0.25) | 3.9996 | 4.2852 | 4.2852 | 7.8296 | 7.8300 | 7.9034 |
| (0.25, −0.333, 0.5) | 3.9852 | 4.2843 | 4.2843 | 7.7398 | 7.7400 | 7.8630 |
| (0.25, −0.333, 0.25) | 3.9839 | 4.2839 | 4.2839 | 7.7733 | 7.7736 | 7.8604 |
| (0, 0.167, −0.25) | 3.9117 | 4.0436 | 4.0436 | 7.5450 | 7.5451 | 7.9052 |
| (0.25, 0.167, 0) | 3.9940 | 4.2705 | 4.2705 | 7.8551 | 7.8555 | 7.9347 |
| (0.25, 0.167, 0.25) | 3.9989 | 4.2693 | 4.2693 | 7.8670 | 7.8675 | 7.9380 |
| (0.125, −0.083, −0.125) | 3.9281 | 4.1066 | 4.1066 | 7.5530 | 7.5530 | 8.0129 |
| (0.25, −0.167, 0) | 3.9802 | 4.2685 | 4.2685 | 7.7983 | 7.7985 | 7.8765 |
| (0.25, −0.167, −0.25) | 3.9863 | 4.2671 | 4.2671 | 7.7214 | 7.7214 | 7.9103 |
| (0.25, 0.167, −0.25) | 4.0065 | 4.2666 | 4.2666 | 7.7642 | 7.7642 | 7.9669 |
| (0.125, 0, −0.125) | 3.9374 | 4.1002 | 4.1002 | 7.5563 | 7.5563 | 8.0274 |
| (0.25, 0.167, 0.5) | 4.0116 | 4.2653 | 4.2653 | 7.7767 | 7.7769 | 7.9570 |
| (0.125, −0.083, 0) | 3.9268 | 4.1069 | 4.1069 | 7.5567 | 7.5569 | 7.9951 |
| (0.25, −0.167, 0.25) | 3.9888 | 4.2640 | 4.2640 | 7.7716 | 7.7718 | 7.8606 |
| (0.25, −0.167, 0.5) | 3.9950 | 4.2625 | 4.2625 | 7.7060 | 7.7062 | 7.8909 |
| (0.25, 0, 0) | 3.9877 | 4.2608 | 4.2608 | 7.8032 | 7.8034 | 7.9269 |
| (0.125, 0, 0) | 3.9329 | 4.1035 | 4.1035 | 7.5641 | 7.5642 | 8.0141 |
| (0.25, 0, −0.25) | 3.9997 | 4.2571 | 4.2571 | 7.7170 | 7.7171 | 7.9576 |
| (0.25, 0, 0.25) | 3.9959 | 4.2564 | 4.2564 | 7.8121 | 7.8123 | 7.8999 |
| (0.25, 0, 0.5) | 4.0084 | 4.2523 | 4.2523 | 7.7220 | 7.7223 | 7.9377 |
| (0, 0.167, 0.25) | 3.9038 | 4.0507 | 4.0507 | 7.5713 | 7.5713 | 7.9535 |
| (0.083, −0.167, −0.25) | 3.9088 | 4.0849 | 4.0849 | 7.5748 | 7.5750 | 7.9659 |
| (0.042, 0, −0.375) | 3.9104 | 4.0163 | 4.0163 | 7.5780 | 7.5782 | 7.8566 |
| (0, 0, 0.375) | 3.9041 | 4.0057 | 4.0057 | 7.5797 | 7.5798 | 7.8320 |
| (0.083, 0.167, 0) | 3.9411 | 4.0834 | 4.0834 | 7.5853 | 7.5856 | 8.0293 |
| (0.083, 0, 0.25) | 3.9192 | 4.0520 | 4.0520 | 7.5856 | 7.5858 | 7.8968 |
| (0, 0.083, −0.375) | 3.9033 | 4.0174 | 4.0174 | 7.5899 | 7.5901 | 7.8300 |
| (0.042, −0.083, −0.375) | 3.9022 | 4.0300 | 4.0300 | 7.5917 | 7.5917 | 7.8629 |
| (0.167, 0.5, 0.5) | 3.9452 | 4.2300 | 4.2300 | 7.8311 | 7.8315 | 7.9269 |
| (0.167, 0.5, 0.25) | 3.9481 | 4.2275 | 4.2275 | 7.8342 | 7.8344 | 7.9635 |
| (0.167, 0.5, −0.25) | 3.9546 | 4.2237 | 4.2237 | 7.8666 | 7.8671 | 7.9175 |
| (0.167, 0.5, 0) | 3.9574 | 4.2212 | 4.2212 | 7.8608 | 7.8611 | 7.9953 |
| (0.167, 0.333, 0.25) | 3.9581 | 4.2173 | 4.2173 | 7.8892 | 7.8898 | 8.0115 |
| (0.083, −0.167, 0.25) | 3.9126 | 4.0777 | 4.0777 | 7.6069 | 7.6074 | 7.8674 |
| (0.167, 0.333, 0.5) | 3.9634 | 4.2136 | 4.2136 | 7.8553 | 7.8553 | 7.9547 |
| (0.167, 0.333, 0) | 3.9685 | 4.2100 | 4.2100 | 7.9127 | 7.9127 | 7.9428 |
| (0.083, 0.167, −0.25) | 3.9434 | 4.0782 | 4.0782 | 7.6121 | 7.6121 | 7.9872 |
| (0.167, −0.333, 0.5) | 3.9337 | 4.2085 | 4.2085 | 7.7678 | 7.7679 | 7.8872 |
| (0.167, −0.333, −0.25) | 3.9372 | 4.2071 | 4.2071 | 7.7535 | 7.7535 | 7.9325 |
| (0.167, 0.333, −0.25) | 3.9743 | 4.2059 | 4.2059 | 7.8408 | 7.8408 | 7.9632 |
| (0.167, −0.333, 0.25) | 3.9395 | 4.2034 | 4.2034 | 7.7832 | 7.7832 | 7.8698 |
| (0.167, −0.333, 0) | 3.9428 | 4.2021 | 4.2021 | 7.7559 | 7.7561 | 7.9535 |
| (0.167, 0.167, 0.25) | 3.9587 | 4.1819 | 4.1819 | 7.8662 | 7.8662 | 7.9297 |
| (0.167, 0, −0.25) | 3.9606 | 4.1485 | 4.1485 | 7.6423 | 7.6423 | 7.9922 |
| (0.167, 0.167, 0) | 3.9636 | 4.1790 | 4.1790 | 7.7655 | 7.7657 | 8.0007 |
| (0.083, 0.5, 0.5) | 3.9110 | 4.1770 | 4.1770 | 7.8541 | 7.8542 | 7.9773 |
| (0.167, 0.167, 0.5) | 3.9725 | 4.1716 | 4.1716 | 7.7907 | 7.7908 | 7.9530 |
| (0, 0, 0.5) | 3.9026 | 4.0042 | 4.0042 | 7.6511 | 7.6512 | 7.7631 |
| (0.167, −0.167, −0.25) | 3.9396 | 4.1698 | 4.1698 | 7.6551 | 7.6552 | 7.9563 |
| (0.167, −0.167, 0) | 3.9385 | 4.1693 | 4.1693 | 7.6619 | 7.6619 | 7.9580 |
| (0.167, 0.167, −0.25) | 3.9779 | 4.1683 | 4.1683 | 7.7228 | 7.7230 | 8.0183 |
| (0.083, 0.5, 0.25) | 3.9251 | 4.1669 | 4.1669 | 7.8636 | 7.8636 | 7.9673 |
| (0.167, −0.167, 0.5) | 3.9433 | 4.1649 | 4.1649 | 7.7151 | 7.7152 | 7.8738 |
| (0.167, −0.167, 0.25) | 3.9422 | 4.1644 | 4.1644 | 7.7457 | 7.7459 | 7.8319 |
| (0.167, 0, 0) | 3.9479 | 4.1574 | 4.1574 | 7.6614 | 7.6616 | 7.9985 |
| (0.083, 0.5, −0.25) | 3.9347 | 4.1594 | 4.1594 | 7.8756 | 7.8759 | 7.9446 |
| (0, 0.5, 0.5) | 3.8965 | 4.1567 | 4.1567 | 7.8573 | 7.8579 | 7.9717 |
| (0.083, 0.333, 0.5) | 3.9211 | 4.1530 | 4.1530 | 7.8606 | 7.8607 | 7.9471 |
| (0.167, 0, 0.25) | 3.9514 | 4.1528 | 4.1528 | 7.7686 | 7.7693 | 7.8664 |

BoltzTraP2 returned 4.4258 eV for the valence band's top and 7.3962 eV for the conduction band's bottom. Their difference is a gap of 2.970 eV, against 2.006 eV in the run that relaxed the cell, which had rVV10 and other settings, and no Hubbard term. The gap is left as it is, with no hybrid's correction.

A series can swing between its points, so 40 further k-points beside the edges were calculated and kept out of the fit:

| k | V1 calculated | V1 fitted | C1 calculated | C1 fitted |
| --- | --- | --- | --- | --- |
| (−0.002, 0.007, 0.018) | 4.0137 | 4.0137 | 7.3968 | 7.3968 |
| (0.013, −0.019, 0.013) | 4.0150 | 4.0151 | 7.3991 | 7.3991 |
| (0.008, 0.047, −0.048) | 4.0158 | 4.0158 | 7.4065 | 7.4064 |
| (0.034, −0.038, −0.088) | 4.0228 | 4.0228 | 7.4199 | 7.4200 |
| (−0.002, 0.007, 0.268) | 4.0089 | 4.0089 | 7.4981 | 7.4974 |
| (0.013, −0.019, 0.263) | 4.0095 | 4.0096 | 7.4999 | 7.4997 |
| (0.008, 0.047, 0.202) | 4.0156 | 4.0156 | 7.4707 | 7.4709 |
| (0.034, −0.038, 0.162) | 4.0194 | 4.0194 | 7.4551 | 7.4550 |
| (−0.002, 0.174, 0.018) | 4.0432 | 4.0431 | 7.4860 | 7.4853 |
| (0.013, 0.148, 0.013) | 4.0368 | 4.0368 | 7.4695 | 7.4696 |
| (0.008, 0.214, −0.048) | 4.0539 | 4.0543 | 7.5308 | 7.5290 |
| (0.034, 0.129, −0.088) | 4.0359 | 4.0362 | 7.4718 | 7.4710 |
| (0.081, 0.007, 0.018) | 4.0547 | 4.0546 | 7.4772 | 7.4771 |
| (0.096, −0.019, 0.013) | 4.0701 | 4.0701 | 7.5006 | 7.5007 |
| (0.091, 0.047, −0.048) | 4.0667 | 4.0666 | 7.5043 | 7.5045 |
| (0.117, −0.038, −0.088) | 4.0935 | 4.0935 | 7.5336 | 7.5338 |
| (0.081, −0.159, 0.018) | 4.0757 | 4.0757 | 7.5117 | 7.5120 |
| (0.096, −0.185, 0.013) | 4.0963 | 4.0963 | 7.5503 | 7.5508 |
| (0.091, −0.119, −0.048) | 4.0772 | 4.0772 | 7.5022 | 7.5020 |
| (0.117, −0.205, −0.088) | 4.1242 | 4.1240 | 7.5933 | 7.5917 |
| (0.498, 0.341, 0.268) | 4.4222 | 4.4222 | 7.7308 | 7.7310 |
| (−0.487, 0.315, 0.263) | 4.4214 | 4.4214 | 7.7325 | 7.7322 |
| (−0.492, 0.381, 0.202) | 4.4236 | 4.4237 | 7.7303 | 7.7303 |
| (−0.466, 0.295, 0.162) | 4.4189 | 4.4189 | 7.7523 | 7.7505 |
| (0.498, 0.341, −0.482) | 4.4221 | 4.4221 | 7.6989 | 7.6989 |
| (−0.487, 0.315, −0.487) | 4.4217 | 4.4216 | 7.6972 | 7.6971 |
| (−0.492, 0.381, 0.452) | 4.4240 | 4.4240 | 7.6845 | 7.6841 |
| (−0.466, 0.295, 0.412) | 4.4194 | 4.4194 | 7.6979 | 7.6983 |
| (0.498, −0.493, 0.018) | 4.4251 | 4.4251 | 7.7432 | 7.7434 |
| (−0.487, 0.481, 0.013) | 4.4247 | 4.4247 | 7.7436 | 7.7435 |
| (−0.492, −0.453, −0.048) | 4.4245 | 4.4245 | 7.7456 | 7.7457 |
| (−0.466, 0.462, −0.088) | 4.4226 | 4.4226 | 7.7342 | 7.7345 |
| (0.498, −0.493, 0.268) | 4.4254 | 4.4254 | 7.6978 | 7.6975 |
| (−0.487, 0.481, 0.263) | 4.4249 | 4.4249 | 7.7009 | 7.7009 |
| (−0.492, −0.453, 0.202) | 4.4244 | 4.4244 | 7.7166 | 7.7165 |
| (−0.466, 0.462, 0.162) | 4.4221 | 4.4221 | 7.7270 | 7.7264 |
| (0.498, −0.493, −0.482) | 4.4258 | 4.4258 | 7.6692 | 7.6691 |
| (−0.487, 0.481, −0.487) | 4.4254 | 4.4254 | 7.6690 | 7.6687 |
| (−0.492, −0.453, 0.452) | 4.4250 | 4.4250 | 7.6746 | 7.6746 |
| (−0.466, 0.462, 0.412) | 4.4226 | 4.4226 | 7.6760 | 7.6758 |

Over all the bands, weighted by how near each level is to its edge, the root mean square miss is 0.4 meV. The series doesn't overshoot the calculated edges.

### Valleys and band edges

A valley is a minimum of a band's distance from the gap. Minima with a barrier of under 15 meV between them count as one valley, which is placed at a point of symmetry if it holds one, and its depth is that of its lowest point. These lie within 0.3 eV of their edge. Copies are those that symmetry makes, less any that are joined in that way, and more copies or bands hold more carriers at the same energy. Each band here holds one electron to a cell, since the two spins are counted apart.

| Carriers | k | Depth (eV) | Copies | Bands |
| --- | --- | --- | --- | --- |
| holes | (0.5, 0.5, 0.5) | 0.000 | 1 | 2 |
| electrons | (0, 0, 0) | 0.000 | 1 | 2 |
| electrons | (0.5, 0.5, 0.5) | 0.271 | 1 | 2 |

The highest valence band is 0.42 eV wide among the calculated points, and the lowest conduction band 0.52 eV.

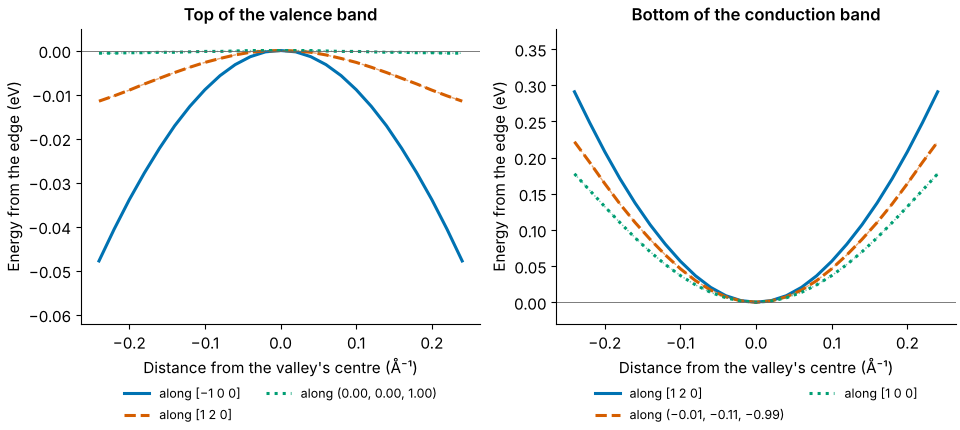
The interpolated bands of YMnCNO3 (S1) near each edge, in r²SCAN+U, along the three principal axes of that side's conductivity. Thick lines are the band at the edge, and thin ones any of the next three that come into view. The two panels have their own scales.

The band at the holes' edge, in eV from that edge, through k = (0.5, 0.5, 0.5):

| Distance (Å⁻¹) | Along [−1 0 0] | Along [1 2 0] | Along (0.00, 0.00, 1.00) |
| --- | --- | --- | --- |
| −0.24 | −0.0478 | −0.0115 | −0.0006 |
| −0.22 | −0.0406 | −0.0103 | −0.0006 |
| −0.20 | −0.0339 | −0.0090 | −0.0005 |
| −0.18 | −0.0278 | −0.0076 | −0.0005 |
| −0.16 | −0.0222 | −0.0063 | −0.0004 |
| −0.14 | −0.0171 | −0.0050 | −0.0004 |
| −0.12 | −0.0127 | −0.0038 | −0.0003 |
| −0.10 | −0.0089 | −0.0027 | −0.0002 |
| −0.08 | −0.0057 | −0.0018 | −0.0002 |
| −0.06 | −0.0032 | −0.0010 | −0.0001 |
| −0.04 | −0.0014 | −0.0004 | 0.0000 |
| −0.02 | −0.0003 | −0.0001 | 0.0000 |
| 0.00 | 0.0000 | 0.0000 | 0.0000 |
| 0.02 | −0.0003 | −0.0001 | 0.0000 |
| 0.04 | −0.0014 | −0.0004 | 0.0000 |
| 0.06 | −0.0032 | −0.0010 | −0.0001 |
| 0.08 | −0.0057 | −0.0018 | −0.0002 |
| 0.10 | −0.0089 | −0.0027 | −0.0002 |
| 0.12 | −0.0127 | −0.0038 | −0.0003 |
| 0.14 | −0.0171 | −0.0050 | −0.0004 |
| 0.16 | −0.0222 | −0.0063 | −0.0004 |
| 0.18 | −0.0278 | −0.0076 | −0.0005 |
| 0.20 | −0.0339 | −0.0090 | −0.0005 |
| 0.22 | −0.0406 | −0.0103 | −0.0006 |
| 0.24 | −0.0478 | −0.0115 | −0.0006 |

Its rise is its mean move away from the gap at ±0.04 Å⁻¹, and a parabola has m/mₑ = 3.81 eV Å² × k² over that rise. These masses are the fitted series' at this one point, and the next section's average over all the warm carriers.

| Along | Rise (meV) | Mass (mₑ) |
| --- | --- | --- |
| [−1 0 0] | 1.40 | 4.4 |
| [1 2 0] | 0.40 | 15 |
| (0.00, 0.00, 1.00) | 0.00 | flat |

The band at the electrons' edge, in eV from that edge, through k = (0, 0, 0):

| Distance (Å⁻¹) | Along [1 2 0] | Along (−0.01, −0.11, −0.99) | Along [1 0 0] |
| --- | --- | --- | --- |
| −0.24 | 0.2909 | 0.2218 | 0.1775 |
| −0.22 | 0.2484 | 0.1935 | 0.1548 |
| −0.20 | 0.2081 | 0.1640 | 0.1322 |
| −0.18 | 0.1710 | 0.1360 | 0.1102 |
| −0.16 | 0.1373 | 0.1103 | 0.0891 |
| −0.14 | 0.1071 | 0.0869 | 0.0697 |
| −0.12 | 0.0803 | 0.0654 | 0.0521 |
| −0.10 | 0.0566 | 0.0462 | 0.0368 |
| −0.08 | 0.0365 | 0.0298 | 0.0239 |
| −0.06 | 0.0205 | 0.0167 | 0.0136 |
| −0.04 | 0.0090 | 0.0074 | 0.0061 |
| −0.02 | 0.0022 | 0.0018 | 0.0015 |
| 0.00 | 0.0000 | 0.0000 | 0.0000 |
| 0.02 | 0.0022 | 0.0018 | 0.0015 |
| 0.04 | 0.0090 | 0.0074 | 0.0061 |
| 0.06 | 0.0205 | 0.0167 | 0.0136 |
| 0.08 | 0.0365 | 0.0298 | 0.0239 |
| 0.10 | 0.0566 | 0.0462 | 0.0368 |
| 0.12 | 0.0803 | 0.0654 | 0.0521 |
| 0.14 | 0.1071 | 0.0869 | 0.0697 |
| 0.16 | 0.1373 | 0.1103 | 0.0891 |
| 0.18 | 0.1710 | 0.1360 | 0.1102 |
| 0.20 | 0.2081 | 0.1640 | 0.1322 |
| 0.22 | 0.2484 | 0.1935 | 0.1548 |
| 0.24 | 0.2909 | 0.2218 | 0.1775 |

Its rises and masses are found in the same way.

| Along | Rise (meV) | Mass (mₑ) |
| --- | --- | --- |
| [1 2 0] | 9.00 | 0.68 |
| (−0.01, −0.11, −0.99) | 7.40 | 0.82 |
| [1 0 0] | 6.10 | 1.0 |

### Effective masses

The mass that counts for conduction averages over every valley and band that the carriers occupy. With one time τ between collisions, σ = ne²τ/m, so the calculated σ/τ and n give the tensor 1/m without any knowledge of τ.

For holes at 300 K, BoltzTraP2 returned these densities and conductivities, with σ/τ in 10¹⁶ S/(m s):

| Fermi level into the band (eV) | Holes per cm³ | xx | xy | xz | yy | yz | zz |
| --- | --- | --- | --- | --- | --- | --- | --- |
| −0.290 | 1.05×10¹⁶ | 0.0062 | 0.0001 | 0.0000 | 0.0004 | 0.0000 | 0.0000 |
| −0.270 | 2.27×10¹⁶ | 0.0135 | 0.0001 | 0.0000 | 0.0009 | 0.0000 | 0.0000 |
| −0.250 | 4.91×10¹⁶ | 0.0292 | 0.0003 | −0.0001 | 0.0019 | 0.0000 | 0.0001 |
| −0.230 | 1.06×10¹⁷ | 0.0633 | 0.0006 | −0.0002 | 0.0041 | 0.0000 | 0.0001 |
| −0.210 | 2.31×10¹⁷ | 0.1371 | 0.0014 | −0.0004 | 0.0089 | 0.0000 | 0.0003 |
| −0.190 | 5.00×10¹⁷ | 0.2971 | 0.0030 | −0.0009 | 0.0192 | 0.0000 | 0.0006 |
| −0.170 | 1.08×10¹⁸ | 0.6437 | 0.0064 | −0.0020 | 0.0416 | 0.0000 | 0.0013 |
| −0.150 | 2.35×10¹⁸ | 1.3941 | 0.0138 | −0.0044 | 0.0901 | 0.0000 | 0.0029 |
| −0.130 | 5.08×10¹⁸ | 3.0158 | 0.0298 | −0.0095 | 0.1947 | 0.0000 | 0.0063 |
| −0.110 | 1.10×10¹⁹ | 6.5088 | 0.0638 | −0.0205 | 0.4188 | −0.0001 | 0.0135 |
| −0.090 | 2.36×10¹⁹ | 13.9778 | 0.1342 | −0.0439 | 0.8935 | −0.0002 | 0.0290 |
| −0.070 | 5.01×10¹⁹ | 29.7042 | 0.2731 | −0.0929 | 1.8724 | −0.0002 | 0.0612 |

Between those rows, the 1.0×10¹⁷ holes per cm³ of a net doping of 10¹⁷ have this σ/τ, in the same unit:

```
    0.059392     0.000592    -0.000187
    0.000592     0.003843    -0.000001
   -0.000187    -0.000001     0.000124
```

Dividing by ne²/mₑ = 0.2818, also in that unit, gives 1/m in 1/mₑ:

```
    0.21076     0.00210    -0.00066
    0.00210     0.01364     0.00000
   -0.00066     0.00000     0.00044
```

Its principal masses are 4.7 along [1 0 0], over 30 along [1 2 0] and over 30 along (0.00, 0.00, 1.00). The conductivity mass of grains side by side is their harmonic mean, 13.3 mₑ. The Fermi level lies 0.232 eV from the edge, inside the gap, where one parabolic band of free electrons would hold 3.22×10¹⁵ per cm³. The density-of-states mass is therefore (1.00×10¹⁷/3.22×10¹⁵)^(2/3) = 9.87 mₑ.

With four different tenths of the k-points left out of the fit, though never the two at the edges, the conductivity mass is 13.34, 13.35, 13.35 and 13.34. Its largest change, 0.0064 mₑ, is taken as the error from the sampling.

For electrons at 300 K, BoltzTraP2 returned these densities and conductivities, with σ/τ in 10¹⁶ S/(m s):

| Fermi level into the band (eV) | Electrons per cm³ | xx | xy | xz | yy | yz | zz |
| --- | --- | --- | --- | --- | --- | --- | --- |
| −0.190 | 1.24×10¹⁶ | 0.0311 | −0.0009 | 0.0002 | 0.0490 | −0.0010 | 0.0396 |
| −0.170 | 2.69×10¹⁶ | 0.0675 | −0.0020 | 0.0004 | 0.1062 | −0.0022 | 0.0858 |
| −0.150 | 5.83×10¹⁶ | 0.1462 | −0.0044 | 0.0009 | 0.2300 | −0.0048 | 0.1858 |
| −0.130 | 1.26×10¹⁷ | 0.3165 | −0.0096 | 0.0020 | 0.4979 | −0.0103 | 0.4023 |
| −0.110 | 2.73×10¹⁷ | 0.6841 | −0.0207 | 0.0044 | 1.0763 | −0.0223 | 0.8698 |
| −0.090 | 5.89×10¹⁷ | 1.4743 | −0.0445 | 0.0097 | 2.3198 | −0.0482 | 1.8745 |
| −0.070 | 1.26×10¹⁸ | 3.1563 | −0.0952 | 0.0212 | 4.9679 | −0.1039 | 4.0138 |
| −0.050 | 2.67×10¹⁸ | 6.6671 | −0.2004 | 0.0470 | 10.4996 | −0.2220 | 8.4807 |
| −0.030 | 5.51×10¹⁸ | 13.7216 | −0.4094 | 0.1056 | 21.6326 | −0.4680 | 17.4628 |
| −0.010 | 1.09×10¹⁹ | 26.9875 | −0.7941 | 0.2405 | 42.6319 | −0.9625 | 34.3766 |
| +0.010 | 2.02×10¹⁹ | 49.6034 | −1.4259 | 0.5453 | 78.6215 | −1.9057 | 63.2787 |
| +0.030 | 3.48×10¹⁹ | 83.8910 | −2.3293 | 1.1900 | 133.6520 | −3.5863 | 107.2700 |
| +0.050 | 5.51×10¹⁹ | 130.3420 | −3.4582 | 2.4263 | 209.1950 | −6.3536 | 167.2850 |
| +0.070 | 8.14×10¹⁹ | 187.8200 | −4.7187 | 4.5653 | 304.5810 | −10.5298 | 242.4670 |

Between those rows, the 1.0×10¹⁷ electrons per cm³ of a net doping of 10¹⁷ have this σ/τ, in the same unit:

```
    0.2506    -0.0076     0.0016
   -0.0076     0.3943    -0.0082
    0.0016    -0.0082     0.3186
```

Dividing by ne²/mₑ = 0.2818, also in that unit, gives 1/m in 1/mₑ:

```
    0.889    -0.027     0.006
   -0.027     1.399    -0.029
    0.006    -0.029     1.131
```

Its principal masses are 0.71 along [1 2 0], 0.89 along (0.01, 0.11, 0.99) and 1.1 along [1 0 0]. The conductivity mass of grains side by side is their harmonic mean, 0.877 mₑ. The Fermi level lies 0.136 eV from the edge, inside the gap, where one parabolic band of free electrons would hold 1.28×10¹⁷ per cm³. The density-of-states mass is therefore (1.00×10¹⁷/1.28×10¹⁷)^(2/3) = 0.850 mₑ.

With four different tenths of the k-points left out of the fit, though never the two at the edges, the conductivity mass is 0.8741, 0.8774, 0.8764 and 0.8793. Its largest change, 0.0034 mₑ, is taken as the error from the sampling. BoltzTraP2's four fits and sums, for both carriers, took 27 s on 4 CPUs (Intel Xeon @ 2.80GHz).

Hotter carriers reach further from the edge, where a band is no longer a parabola and other valleys begin:

| Carriers | T (K) | Lightest | Middle | Heaviest | Conductivity mass | Density-of-states mass |
| --- | --- | --- | --- | --- | --- | --- |
| holes | 300 | 4.74 | over 30 | over 30 | 13.3 | 9.87 |
| holes | 600 | 5.18 | over 30 | over 30 | 14.7 | 6.93 |
| holes | 900 | 5.81 | over 30 | over 30 | 16.3 | 5.61 |
| electrons | 300 | 0.712 | 0.887 | 1.13 | 0.877 | 0.850 |
| electrons | 600 | 0.820 | 1.08 | 1.42 | 1.05 | 0.943 |
| electrons | 900 | 1.13 | 1.62 | 2.22 | 1.54 | 1.17 |

### The undoped crystal

A band holds carriers as N = 2(m kT/2πħ²)^(3/2) levels at its edge would, with m the density-of-states mass above. Heat then excites nᵢ = √(N_c N_v) exp(−E_g/2kT) of each kind. The gap is 2.970 eV, as these bands have it, and is kept at its value for atoms at rest.

| T (K) | N_c (per cm³) | N_v (per cm³) | E_g/2kT | nᵢ (per cm³) | Fermi level above the valence top (eV) |
| --- | --- | --- | --- | --- | --- |
| 300 | 1.97×10¹⁹ | 7.78×10²⁰ | 57.45 | 1.39×10⁻⁵ | 1.533 |
| 600 | 6.50×10¹⁹ | 1.30×10²¹ | 28.73 | 9.72×10⁷ | 1.563 |
| 900 | 1.65×10²⁰ | 1.73×10²¹ | 19.15 | 2.58×10¹² | 1.576 |

### The Hall effect

With one kind of carrier alone, a Hall measurement gives n/r in place of the carriers' density n. With one time between collisions, the factor r is 1 for a single parabolic band, and departs from it where bands are warped or where light and heavy carriers conduct together. The sums were taken on a mesh of 147×63×45. For each carrier, S is the sum of v²(−∂f/∂E) along an axis, in 1/mₑ, and A is that of the slopes times the band's curvature in the plane of two axes, in 1/mₑ². For a field along axis 3, r₃ = A₁₂/(S₁S₂), and likewise for the others. None is given where the carriers would have to move along an axis with a mass over 3, since they would hop. A time that changes with energy would raise r. The fit and these sums took 32 s on 16 CPUs (AMD EPYC).

For electrons, axes 1, 2 and 3 lie along [1 2 0], (−0.01, −0.11, −0.99) and [1 0 0].

| T (K) | Per cm³ | S₁ | S₂ | S₃ | A₂₃ | A₁₃ | A₁₂ | r₁ | r₂ | r₃ |
| --- | --- | --- | --- | --- | --- | --- | --- | --- | --- | --- |
| 300 | 10¹⁷ | 1.404 | 1.128 | 0.8879 | 1.006 | 1.252 | 1.588 | 1.00 | 1.00 | 1.00 |
| 300 | 10¹⁹ | 1.394 | 1.117 | 0.8781 | 0.9849 | 1.229 | 1.561 | 1.00 | 1.00 | 1.00 |
| 300 | 10²⁰ | 1.323 | 1.037 | 0.8031 | 0.8358 | 1.070 | 1.376 | 1.00 | 1.01 | 1.00 |
| 600 | 10¹⁷ | 1.219 | 0.9215 | 0.7089 | 0.7147 | 0.9343 | 1.205 | 1.10 | 1.08 | 1.07 |
| 600 | 10¹⁹ | 1.210 | 0.9120 | 0.7007 | 0.7014 | 0.9199 | 1.187 | 1.10 | 1.09 | 1.08 |
| 600 | 10²⁰ | 1.137 | 0.8305 | 0.6305 | 0.5929 | 0.8010 | 1.043 | 1.13 | 1.12 | 1.11 |
| 900 | 10¹⁷ | 0.8792 | 0.6130 | 0.4584 | 0.4019 | 0.5604 | 0.7315 | 1.44 | 1.39 | 1.36 |
| 900 | 10¹⁹ | 0.8730 | 0.6070 | 0.4535 | 0.3954 | 0.5528 | 0.7221 | 1.44 | 1.40 | 1.36 |
| 900 | 10²⁰ | 0.8203 | 0.5574 | 0.4129 | 0.3429 | 0.4912 | 0.6444 | 1.50 | 1.45 | 1.41 |

### Limits

A mass's error bar is its largest change when a tenth of the k-points is left out of the fit. That covers the sampling alone, and not the functional or the model. Any open shell's filling is the one in which the run settled, and wasn't compared with others. No Boltzmann mobility is given. Moments that heat has disordered would scatter the carriers and change their bands, which this calculation leaves out. Whether the crystal can be doped is a question for its defects.

## Thermoelectric transport in YMnCNO3 (S1)

The bands are VASP's, in r²SCAN, with a Hubbard U where the polymorph has one.

The values are those of state S1, which stands for the polymorph. The bands, and any rates of scattering, are those of the calculation of the carriers.

### From the bands alone

The Seebeck coefficient S is the mean entropy that a carrier takes with it, over its charge. It depends on how the time between collisions changes with energy, and not on its size, so with few carriers, all of one kind, the bands nearly settle it. Rigid bands are filled to each doping. Two simple models show how much it hangs on the scattering: one time for all carriers, and a rate in proportion to the density of states, as sound waves give. σ/τ is the conductivity for each second of that one time. A mean S is tr(σS)/tr σ, in which each direction counts by its conductivity, so off-diagonal terms can put it outside the three entries shown. The second model's rate can turn the sign of S, which is that model's doing and no prediction. Where heat excites about as many carriers as the doping gives, electrons and holes cancel in S, which then hangs on the gap and on the ratio of their times.

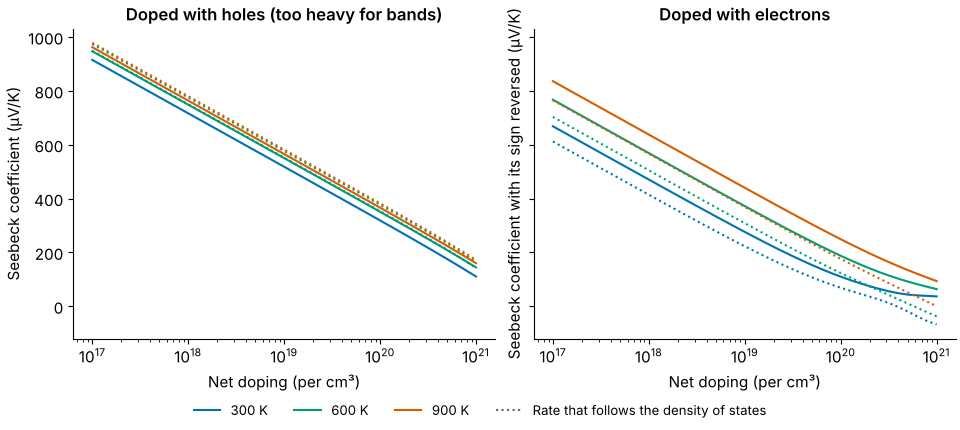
The Seebeck coefficient of YMnCNO3 (S1) from its bands alone, for grains side by side. Solid lines give every carrier the same time between collisions, and dotted ones a rate of scattering in proportion to the density of states. Where the carriers are too heavy for bands, the values are only formal.

With holes, which are too heavy for band transport, so that these are formal values, BoltzTraP2's sums give the following, with S in μV/K:

| T (K) | Net doping per cm³ | Fermi level into the band (eV) | S xx | S yy | S zz | Mean S | Mean S in the second model | σ/τ (S/(m s)) |
| --- | --- | --- | --- | --- | --- | --- | --- | --- |
| 300 | 10¹⁷ | −0.232 | +919 | +860 | +885 | +915 | +949 | 2.11×10¹⁴ |
| 300 | 3×10¹⁷ | −0.203 | +825 | +765 | +791 | +821 | +854 | 6.34×10¹⁴ |
| 300 | 10¹⁸ | −0.172 | +721 | +661 | +687 | +717 | +750 | 2.11×10¹⁵ |
| 300 | 3×10¹⁸ | −0.144 | +626 | +567 | +592 | +622 | +656 | 6.33×10¹⁵ |
| 300 | 10¹⁹ | −0.112 | +522 | +463 | +488 | +518 | +552 | 2.11×10¹⁶ |
| 300 | 3×10¹⁹ | −0.084 | +427 | +368 | +393 | +423 | +457 | 6.32×10¹⁶ |
| 300 | 10²⁰ | −0.051 | +323 | +264 | +288 | +319 | +353 | 2.10×10¹⁷ |
| 300 | 3×10²⁰ | −0.019 | +225 | +168 | +189 | +222 | +256 | 6.22×10¹⁷ |
| 300 | 10²¹ | +0.030 | +112 | +74 | +75 | +111 | +143 | 1.97×10¹⁸ |
| 600 | 10¹⁷ | −0.490 | +946 | +969 | +1037 | +947 | +974 | 1.91×10¹⁴ |
| 600 | 3×10¹⁷ | −0.433 | +851 | +875 | +942 | +852 | +879 | 5.73×10¹⁴ |
| 600 | 10¹⁸ | −0.371 | +747 | +771 | +838 | +749 | +775 | 1.91×10¹⁵ |
| 600 | 3×10¹⁸ | −0.314 | +653 | +676 | +744 | +654 | +681 | 5.73×10¹⁵ |
| 600 | 10¹⁹ | −0.251 | +549 | +573 | +640 | +550 | +577 | 1.91×10¹⁶ |
| 600 | 3×10¹⁹ | −0.194 | +454 | +479 | +546 | +455 | +482 | 5.72×10¹⁶ |
| 600 | 10²⁰ | −0.130 | +349 | +377 | +445 | +351 | +377 | 1.90×10¹⁷ |
| 600 | 3×10²⁰ | −0.068 | +252 | +289 | +359 | +254 | +280 | 5.65×10¹⁷ |
| 600 | 10²¹ | +0.015 | +140 | +211 | +288 | +144 | +167 | 1.81×10¹⁸ |
| 900 | 10¹⁷ | −0.757 | +957 | +1028 | +1110 | +962 | +979 | 1.73×10¹⁴ |
| 900 | 3×10¹⁷ | −0.672 | +862 | +934 | +1015 | +868 | +884 | 5.19×10¹⁴ |
| 900 | 10¹⁸ | −0.578 | +759 | +830 | +912 | +764 | +780 | 1.73×10¹⁵ |
| 900 | 3×10¹⁸ | −0.493 | +664 | +735 | +817 | +669 | +686 | 5.19×10¹⁵ |
| 900 | 10¹⁹ | −0.399 | +560 | +631 | +713 | +565 | +582 | 1.73×10¹⁶ |
| 900 | 3×10¹⁹ | −0.314 | +465 | +537 | +619 | +471 | +487 | 5.18×10¹⁶ |
| 900 | 10²⁰ | −0.218 | +361 | +434 | +515 | +366 | +382 | 1.72×10¹⁷ |
| 900 | 3×10²⁰ | −0.127 | +264 | +342 | +422 | +270 | +285 | 5.10×10¹⁷ |
| 900 | 10²¹ | −0.012 | +152 | +243 | +317 | +160 | +172 | 1.62×10¹⁸ |

With four different tenths of the k-points left out of the fit, the mean S at 300 K and 10¹⁹ holes per cm³ is +518.2, +518.3, +518.3 and +518.3.

With electrons, BoltzTraP2's sums give the following, with S in μV/K:

| T (K) | Net doping per cm³ | Fermi level into the band (eV) | S xx | S yy | S zz | Mean S | Mean S in the second model | σ/τ (S/(m s)) |
| --- | --- | --- | --- | --- | --- | --- | --- | --- |
| 300 | 10¹⁷ | −0.136 | −666 | −670 | −668 | −669 | −612 | 3.21×10¹⁵ |
| 300 | 3×10¹⁷ | −0.108 | −572 | −576 | −574 | −574 | −518 | 9.63×10¹⁵ |
| 300 | 10¹⁸ | −0.077 | −468 | −472 | −470 | −471 | −414 | 3.21×10¹⁶ |
| 300 | 3×10¹⁸ | −0.047 | −374 | −379 | −376 | −377 | −321 | 9.61×10¹⁶ |
| 300 | 10¹⁹ | −0.013 | −274 | −278 | −276 | −276 | −223 | 3.18×10¹⁷ |
| 300 | 3×10¹⁹ | +0.024 | −187 | −192 | −189 | −190 | −141 | 9.38×10¹⁷ |
| 300 | 10²⁰ | +0.082 | −105 | −113 | −109 | −110 | −69 | 2.97×10¹⁸ |
| 300 | 3×10²⁰ | +0.168 | −50 | −66 | −51 | −58 | −15 | 7.79×10¹⁸ |
| 300 | 10²¹ | +0.277 | −15 | −49 | −25 | −37 | +68 | 1.51×10¹⁹ |
| 600 | 10¹⁷ | −0.335 | −757 | −777 | −762 | −767 | −703 | 2.68×10¹⁵ |
| 600 | 3×10¹⁷ | −0.278 | −663 | −682 | −668 | −673 | −609 | 8.03×10¹⁵ |
| 600 | 10¹⁸ | −0.216 | −559 | −578 | −564 | −569 | −505 | 2.67×10¹⁶ |
| 600 | 3×10¹⁸ | −0.158 | −465 | −484 | −470 | −475 | −411 | 8.01×10¹⁶ |
| 600 | 10¹⁹ | −0.094 | −362 | −382 | −367 | −372 | −308 | 2.65×10¹⁷ |
| 600 | 3×10¹⁹ | −0.033 | −270 | −291 | −275 | −281 | −217 | 7.81×10¹⁷ |
| 600 | 10²⁰ | +0.044 | −175 | −199 | −181 | −188 | −124 | 2.44×10¹⁸ |
| 600 | 3×10²⁰ | +0.131 | −101 | −131 | −107 | −117 | −46 | 6.11×10¹⁸ |
| 600 | 10²¹ | +0.242 | −38 | −76 | −55 | −64 | +38 | 1.25×10¹⁹ |
| 900 | 10¹⁷ | −0.575 | −821 | −848 | −830 | −836 | −765 | 1.83×10¹⁵ |
| 900 | 3×10¹⁷ | −0.490 | −726 | −753 | −735 | −741 | −670 | 5.49×10¹⁵ |
| 900 | 10¹⁸ | −0.396 | −622 | −650 | −631 | −638 | −567 | 1.83×10¹⁶ |
| 900 | 3×10¹⁸ | −0.311 | −528 | −555 | −537 | −543 | −472 | 5.48×10¹⁶ |
| 900 | 10¹⁹ | −0.217 | −424 | −452 | −434 | −440 | −369 | 1.82×10¹⁷ |
| 900 | 3×10¹⁹ | −0.129 | −331 | −359 | −341 | −347 | −276 | 5.35×10¹⁷ |
| 900 | 10²⁰ | −0.029 | −232 | −261 | −242 | −249 | −176 | 1.68×10¹⁸ |
| 900 | 3×10²⁰ | +0.071 | −149 | −180 | −161 | −168 | −90 | 4.33×10¹⁸ |
| 900 | 10²¹ | +0.196 | −72 | −102 | −90 | −94 | −1 | 9.77×10¹⁸ |

With four different tenths of the k-points left out of the fit, the mean S at 300 K and 10¹⁹ electrons per cm³ is −276.0, −276.2, −276.2 and −276.7.

### Limits

The error bar on a Seebeck coefficient from the bands alone is its largest change when a tenth of the k-points is left out of the fit. That covers the sampling alone, and not the functional or the model. U − J is 1.8 eV on Mn d, as fixed by matching HSE06's moment in this compound. The moments were started opposed, as in the lowest of the calculated orders, and the cell ended with 0.0 μB. That state is kept at every temperature. Any open shell's filling is the one in which the run settled, and wasn't compared with others. No power factor is given. Moments that heat has disordered would scatter the carriers and change their bands, which this calculation leaves out. The holes are so heavy that they may hop, and the Seebeck coefficient of a band then doesn't apply. The bands are taken as rigid, and as they are at 0 K. Whether the crystal can be doped so far, or survives these temperatures, isn't decided here.
